# Simulated properties of Al2ZnW3O13, polymorph S4

The nominal charges in Al2ZnW3O13 are Al +3, Zn +2, W +6 and O -2. A structure search gave the polymorphs and their orderings their names. “The learned potential” is the interatomic potential of that search. Our DFT code, like VASP, is a plane-wave DFT code. These logs supplement a report on the compound, whose other calculations supply the inputs that aren't derived here.

S4, an ordered state, as relaxed in r²SCAN+rVV10 with no U, in fractional coordinates:
P1; a 7.301, b 7.384, c 9.587, α 80.3, β 80.2, γ 60.8
Al 0.993 0.751 0.041
Al 0.276 0.920 0.015
Al 0.820 0.198 0.017
Al 0.707 0.628 0.014
Zn 0.621 0.298 0.514
Zn 0.898 0.539 0.517
W 0.069 0.291 0.251
W 0.471 0.531 0.786
W 0.554 0.975 0.265
W 0.382 0.478 0.253
W 0.153 0.345 0.783
W 0.975 0.856 0.748
O 0.211 0.713 0.134
O 0.311 0.115 0.887
O 0.798 0.812 0.911
O 0.478 0.705 0.907
O 0.056 0.132 0.124
O 0.776 0.988 0.135
O 0.384 0.383 0.678
O 0.272 0.049 0.349
O 0.547 0.191 0.360
O 0.972 0.651 0.666
O 0.244 0.800 0.685
O 0.132 0.470 0.355
O 0.635 0.422 0.126
O 0.924 0.553 0.133
O 0.500 0.846 0.125
O 0.033 0.966 0.922
O 0.620 0.294 0.893
O 0.899 0.407 0.908
O 0.428 0.573 0.391
O 0.700 0.773 0.387
O 0.814 0.073 0.640
O 0.097 0.263 0.643
O 0.861 0.326 0.387
O 0.658 0.523 0.640
O 0.182 0.566 0.889
O 0.347 0.274 0.153
Al has 6 O at 1.82–2.01 Å; Zn has 5 or 6 O at 1.95–2.30 Å (uncounted ones from 2.35); W has 5 or 6 O at 1.74–2.20 Å, not counting any longer bonds.
By those neighbours, the Al polyhedra share edges with one another and form sheets; the Zn polyhedra share corners with one another and form isolated groups; the W polyhedra share corners and edges with one another and form isolated groups. All the bonds between cations and anions together form a three-dimensional network.

A calculation below may use another cell or other axes, or relax the structure again.

## Charges and bonding of Al2ZnW3O13 in polymorph S4

It is one ordered structure, in space group P1.

Bader's analysis divides space at the surfaces across which the electron density has no gradient, so that each nucleus has a basin. The basins were found in the density of all electrons, rebuilt from the projector-augmented waves, with the weights of Yu and Trinkle in critic2. The smooth valence density was then added up in them, since a grid can't resolve the cusps at the nuclei.

The cell has 38 atoms, and these vectors in Å, which fix the axes x, y and z and all fractional coordinates: a₁ = (7.3012, 0.0031, -0.0310); a₂ = (3.5941, 6.4503, -0.0068); a₃ = (1.6677, 0.9254, 9.3950). The density is that of r²SCAN+rVV10 in VASP at 600 eV, on a 3×3×2 mesh of k-points, and is tabulated on a grid of 128×128×160 points.

```
       N       E                     dE             d eps       ncg     rms          rms(c)
DAV:   1    -0.607700644503E+03   -0.60770E+03   -0.10043E+01  5808   0.246E+01    0.102E+02
DAV:   2    -0.607525795407E+03    0.17485E+00   -0.93329E-01  6024   0.212E+01    0.640E+01
DAV:   3    -0.607545521076E+03   -0.19726E-01   -0.21831E-01  6456   0.110E+01    0.144E+00
DAV:   4    -0.607530079790E+03    0.15441E-01   -0.56104E-02  6584   0.538E+00    0.722E-01
DAV:   5    -0.607530311811E+03   -0.23202E-03   -0.17514E-02  6280   0.636E-01    0.968E-01
DAV:   6    -0.607530305974E+03    0.58372E-05   -0.11927E-03  6368   0.417E-01    0.214E-01
DAV:   7    -0.607530525384E+03   -0.21941E-03   -0.56128E-04  5840   0.124E-01    0.632E-02
DAV:   8    -0.607530533613E+03   -0.82290E-05   -0.74232E-05  4424   0.101E-01
   1 F= -.60753053E+03 E0= -.60753053E+03  d E =-.183368E-67
```

This is critic2's table, with the atoms in order of atomic number. Volumes are in bohr³, each of 0.14818 Å³. The last column has the valence electrons in each basin, and the columns cp, ncp and mult, which label the sites, aren't used. Nor are Pop and Lap, the sums of the whole density and its Laplacian, which the cusps spoil.

```
* Integrated atomic properties
# Integrable properties 1 to 4
# Id   cp   ncp   Name  Z   mult     Volume            Pop             Lap          electrons
  1    1    1      O    8   --   9.12027554E+01  9.38219118E+00 -3.15517507E-01  7.37743889E+00
  2    2    2      O    8   --   1.01147120E+02  9.15098291E+00  3.53336802E-01  7.13303789E+00
  3    3    3      O    8   --   8.74411147E+01  9.45515500E+00 -1.00065748E+00  7.38622550E+00
  4    4    4      O    8   --   8.86691597E+01  9.38681436E+00  4.86718058E-01  7.36847726E+00
  5    5    5      O    8   --   8.78036655E+01  9.38265101E+00 -8.89274842E-01  7.33186139E+00
  6    6    6      O    8   --   8.96312690E+01  9.36350714E+00 -2.34610012E-01  7.36753499E+00
  7    7    7      O    8   --   8.48713361E+01  9.14777208E+00  3.45780488E-01  7.15476255E+00
  8    8    8      O    8   --   1.05504584E+02  9.05244319E+00  4.49868509E-01  7.02572835E+00
  9    9    9      O    8   --   9.55534953E+01  9.13874562E+00  2.33999180E-01  7.15542259E+00
  10   10   10     O    8   --   9.73362972E+01  9.11935370E+00 -2.26237733E-01  7.13516051E+00
  11   11   11     O    8   --   1.06616534E+02  9.01193729E+00  4.93646843E-01  7.02809110E+00
  12   12   12     O    8   --   8.62242319E+01  9.18910176E+00  4.21238799E-01  7.15148828E+00
  13   13   13     O    8   --   8.16257048E+01  9.41679424E+00  5.96569635E-03  7.38409416E+00
  14   14   14     O    8   --   8.21236191E+01  9.45941922E+00  2.13141294E-01  7.42317357E+00
  15   15   15     O    8   --   8.61948305E+01  9.44589078E+00 -4.87590007E-02  7.40602312E+00
  16   16   16     O    8   --   8.01604461E+01  9.56034408E+00 -6.89217562E-01  7.55138823E+00
  17   17   17     O    8   --   8.96212582E+01  9.18012074E+00 -8.82556536E-02  7.15153264E+00
  18   18   18     O    8   --   8.04475813E+01  9.41775283E+00  2.79896037E-01  7.37666504E+00
  19   19   19     O    8   --   1.04554975E+02  8.92152361E+00  4.75120329E-01  6.93203624E+00
  20   20   20     O    8   --   1.12242378E+02  8.96703464E+00 -2.43850724E-01  6.95936637E+00
  21   21   21     O    8   --   1.16371467E+02  8.98550943E+00 -1.19116652E-01  7.00083499E+00
  22   22   22     O    8   --   1.05900191E+02  8.95110214E+00  7.03338124E-01  6.94662153E+00
  23   23   23     O    8   --   9.15618045E+01  9.04604432E+00  8.85475026E-01  7.02479826E+00
  24   24   24     O    8   --   9.25287922E+01  9.03233091E+00  6.90834019E-01  7.03792716E+00
  25   25   25     O    8   --   7.56884421E+01  9.34230558E+00 -2.91021271E-01  7.34898094E+00
  26   26   26     O    8   --   7.86820342E+01  9.18224462E+00  3.88163553E-01  7.19979691E+00
  27   27   27     Al   13  --   2.18021928E+01  1.03679891E+01  1.20998071E-01  4.87036942E-01
  28   28   28     Al   13  --   2.21554097E+01  1.03131240E+01  3.15788638E-01  4.72213706E-01
  29   29   29     Al   13  --   2.24367860E+01  1.04190321E+01 -2.40979054E-01  4.74127933E-01
  30   30   30     Al   13  --   2.20056688E+01  1.03574697E+01  3.36280581E-01  4.77426647E-01
  31   31   31     Zn   30  --   6.33122406E+01  2.78709953E+01  1.49227196E-01  1.05455495E+01
  32   32   32     Zn   30  --   6.21605894E+01  2.90330614E+01 -2.87555601E-01  1.05424907E+01
  33   33   33     W    74  --   6.07172267E+01  7.17717752E+01  4.24146662E-02  1.09161774E+01
  34   34   34     W    74  --   6.05224021E+01  7.09702013E+01 -9.88431578E-01  1.09166430E+01
  35   35   35     W    74  --   6.22706050E+01  6.84751875E+01 -5.29062875E-01  1.09208047E+01
  36   36   36     W    74  --   6.10942496E+01  6.86511872E+01 -3.45956089E-01  1.09350913E+01
  37   37   37     W    74  --   6.28909645E+01  6.88953988E+01 -4.21910155E-01  1.09713070E+01
  38   38   38     W    74  --   6.59727765E+01  6.78193964E+01 -4.30818118E-01  1.09826622E+01
------------------------------------------------------------------------------------------------
  Sum                            2.98704620E+03  7.54633890E+02 -1.02354236E-11  2.76000000E+02
```

critic2 took 10.0 s, reading the grids included, with 16 threads (AMD EPYC).

The basins hold 276.000 of the cell's 276 valence electrons, and fill 442.63 of its 442.63 Å³. An atom's charge is the valence count that the calculation gives it, less the electrons N in its basin. Its radius is that of a sphere of the basin's volume.

| Site | Atoms | Fractional position | Valence | N | Charge (e) | Volume (Å³) | Radius (Å) |
| --- | --- | --- | --- | --- | --- | --- | --- |
| Al1 | 1 | 0.993 0.751 0.041 | 3 | 0.487 | +2.513 | 3.23 | 0.92 |
| Al2 | 1 | 0.276 0.920 0.015 | 3 | 0.472 | +2.528 | 3.28 | 0.92 |
| Al3 | 1 | 0.820 0.198 0.017 | 3 | 0.474 | +2.526 | 3.32 | 0.93 |
| Al4 | 1 | 0.707 0.628 0.014 | 3 | 0.477 | +2.523 | 3.26 | 0.92 |
| Zn1 | 1 | 0.621 0.298 0.514 | 12 | 10.546 | +1.454 | 9.38 | 1.31 |
| Zn2 | 1 | 0.898 0.539 0.517 | 12 | 10.543 | +1.457 | 9.21 | 1.30 |
| W1 | 1 | 0.069 0.291 0.251 | 14 | 10.916 | +3.084 | 9.00 | 1.29 |
| W2 | 1 | 0.471 0.531 0.786 | 14 | 10.917 | +3.083 | 8.97 | 1.29 |
| W3 | 1 | 0.554 0.975 0.265 | 14 | 10.921 | +3.079 | 9.23 | 1.30 |
| W4 | 1 | 0.382 0.478 0.253 | 14 | 10.935 | +3.065 | 9.05 | 1.29 |
| W5 | 1 | 0.153 0.345 0.783 | 14 | 10.971 | +3.029 | 9.32 | 1.31 |
| W6 | 1 | 0.975 0.856 0.748 | 14 | 10.983 | +3.017 | 9.78 | 1.33 |
| O1 | 1 | 0.211 0.714 0.134 | 6 | 7.377 | -1.377 | 13.51 | 1.48 |
| O2 | 1 | 0.311 0.115 0.887 | 6 | 7.133 | -1.133 | 14.99 | 1.53 |
| O3 | 1 | 0.798 0.812 0.911 | 6 | 7.386 | -1.386 | 12.96 | 1.46 |
| O4 | 1 | 0.478 0.705 0.907 | 6 | 7.369 | -1.369 | 13.14 | 1.46 |
| O5 | 1 | 0.056 0.132 0.124 | 6 | 7.332 | -1.332 | 13.01 | 1.46 |
| O6 | 1 | 0.776 0.988 0.135 | 6 | 7.367 | -1.367 | 13.28 | 1.47 |
| O7 | 1 | 0.384 0.383 0.678 | 6 | 7.155 | -1.155 | 12.58 | 1.44 |
| O8 | 1 | 0.272 0.049 0.349 | 6 | 7.026 | -1.026 | 15.63 | 1.55 |
| O9 | 1 | 0.547 0.191 0.360 | 6 | 7.155 | -1.155 | 14.16 | 1.50 |
| O10 | 1 | 0.972 0.651 0.666 | 6 | 7.135 | -1.135 | 14.42 | 1.51 |
| O11 | 1 | 0.244 0.800 0.685 | 6 | 7.028 | -1.028 | 15.80 | 1.56 |
| O12 | 1 | 0.132 0.470 0.355 | 6 | 7.152 | -1.152 | 12.78 | 1.45 |
| O13 | 1 | 0.635 0.422 0.126 | 6 | 7.384 | -1.384 | 12.10 | 1.42 |
| O14 | 1 | 0.924 0.553 0.133 | 6 | 7.423 | -1.423 | 12.17 | 1.43 |
| O15 | 1 | 0.500 0.846 0.125 | 6 | 7.406 | -1.406 | 12.77 | 1.45 |
| O16 | 1 | 0.033 0.966 0.922 | 6 | 7.551 | -1.551 | 11.88 | 1.42 |
| O17 | 1 | 0.620 0.294 0.893 | 6 | 7.152 | -1.152 | 13.28 | 1.47 |
| O18 | 1 | 0.899 0.407 0.908 | 6 | 7.377 | -1.377 | 11.92 | 1.42 |
| O19 | 1 | 0.428 0.573 0.391 | 6 | 6.932 | -0.932 | 15.49 | 1.55 |
| O20 | 1 | 0.700 0.773 0.387 | 6 | 6.959 | -0.959 | 16.63 | 1.58 |
| O21 | 1 | 0.814 0.073 0.640 | 6 | 7.001 | -1.001 | 17.24 | 1.60 |
| O22 | 1 | 0.097 0.263 0.643 | 6 | 6.947 | -0.947 | 15.69 | 1.55 |
| O23 | 1 | 0.861 0.326 0.387 | 6 | 7.025 | -1.025 | 13.57 | 1.48 |
| O24 | 1 | 0.658 0.523 0.640 | 6 | 7.038 | -1.038 | 13.71 | 1.48 |
| O25 | 1 | 0.182 0.566 0.889 | 6 | 7.349 | -1.349 | 11.22 | 1.39 |
| O26 | 1 | 0.347 0.274 0.153 | 6 | 7.200 | -1.200 | 11.66 | 1.41 |

For an error bar the charges were found again in r²SCAN with lighter settings: 500 eV, a 2×2×1 mesh, a grid of 108×108×144 points and no rVV10.

```
* Integrated atomic properties
# Integrable properties 1 to 4
# Id   cp   ncp   Name  Z   mult     Volume            Pop             Lap          electrons
  1    1    1      O    8   --   9.09646430E+01  9.42560916E+00 -4.39279907E-01  7.37658095E+00
  2    2    2      O    8   --   1.01000509E+02  9.13062538E+00 -8.59065880E-02  7.13061604E+00
  3    3    3      O    8   --   8.72954721E+01  9.42851638E+00 -1.13247536E+00  7.38543259E+00
  4    4    4      O    8   --   8.85297966E+01  9.37486982E+00 -8.08226406E-01  7.36800868E+00
  5    5    5      O    8   --   8.75971145E+01  9.36281736E+00 -7.12006640E-01  7.33135863E+00
  6    6    6      O    8   --   8.93543120E+01  9.35941649E+00 -1.82084635E-01  7.36620582E+00
  7    7    7      O    8   --   8.50845448E+01  9.12553328E+00  9.75529934E-01  7.15540355E+00
  8    8    8      O    8   --   1.05619002E+02  9.00783735E+00 -7.80846155E-01  7.02530470E+00
  9    9    9      O    8   --   9.57284732E+01  9.16839328E+00 -1.83616408E+00  7.15655003E+00
  10   10   10     O    8   --   9.76106529E+01  9.20034718E+00  4.20777867E-01  7.13472337E+00
  11   11   11     O    8   --   1.06160141E+02  8.99672747E+00 -3.59338692E-01  7.02644615E+00
  12   12   12     O    8   --   8.63079414E+01  9.21430877E+00  3.94995841E-01  7.15232086E+00
  13   13   13     O    8   --   8.15275736E+01  9.38772885E+00 -3.90571279E-01  7.38328894E+00
  14   14   14     O    8   --   8.20794610E+01  9.43983034E+00  1.91935523E+00  7.42273271E+00
  15   15   15     O    8   --   8.61168267E+01  9.43370460E+00 -7.78978973E-01  7.40547603E+00
  16   16   16     O    8   --   8.00594341E+01  9.57091848E+00 -2.00789610E+00  7.55092103E+00
  17   17   17     O    8   --   8.96455076E+01  9.15259433E+00 -2.58628829E-01  7.14956299E+00
  18   18   18     O    8   --   8.03159160E+01  9.42185000E+00 -1.16920071E-01  7.37553842E+00
  19   19   19     O    8   --   1.04751635E+02  8.95406412E+00 -2.42799121E-01  6.93087913E+00
  20   20   20     O    8   --   1.12056136E+02  8.93859132E+00  3.46042486E-01  6.95694654E+00
  21   21   21     O    8   --   1.15893469E+02  9.09545986E+00  2.66476863E-01  6.99805699E+00
  22   22   22     O    8   --   1.06223626E+02  8.91225621E+00 -4.38056797E-01  6.94577980E+00
  23   23   23     O    8   --   9.15304252E+01  9.04747512E+00 -4.34422761E-01  7.02262059E+00
  24   24   24     O    8   --   9.25377681E+01  9.03132412E+00  1.06669582E+00  7.03552279E+00
  25   25   25     O    8   --   7.57133250E+01  9.41149790E+00  8.31255217E-01  7.35064009E+00
  26   26   26     O    8   --   7.86417744E+01  9.20191445E+00 -4.82206840E-01  7.20125162E+00
  27   27   27     Al   13  --   2.18897207E+01  1.06730724E+01 -1.04586997E+00  4.88705414E-01
  28   28   28     Al   13  --   2.22376404E+01  1.04713388E+01  2.12055093E+00  4.73666167E-01
  29   29   29     Al   13  --   2.25250838E+01  1.02132105E+01  6.01549026E-01  4.75537625E-01
  30   30   30     Al   13  --   2.20740616E+01  1.06495406E+01  2.12339024E+00  4.78632129E-01
  31   31   31     Zn   30  --   6.35821899E+01  3.06564828E+01 -2.01166034E-01  1.05456527E+01
  32   32   32     Zn   30  --   6.24391024E+01  2.75450467E+01  5.89869553E-01  1.05427891E+01
  33   33   33     W    74  --   6.08277927E+01  6.84906432E+01 -2.94536052E-01  1.09171188E+01
  34   34   34     W    74  --   6.06765537E+01  6.95518033E+01 -8.74892755E-01  1.09193880E+01
  35   35   35     W    74  --   6.22358885E+01  7.06914932E+01  2.68305485E+00  1.09224167E+01
  36   36   36     W    74  --   6.12404079E+01  6.65424203E+01  3.75107185E-03  1.09366256E+01
  37   37   37     W    74  --   6.29814158E+01  6.69126505E+01 -2.12188043E-01  1.09740826E+01
  38   38   38     W    74  --   6.59908615E+01  6.69186753E+01 -2.27832853E-01  1.09872158E+01
------------------------------------------------------------------------------------------------
  Sum                            2.98704620E+03  7.49110589E+02 -9.56715263E-12  2.76000000E+02
```

critic2 took 7.0 s, reading the grids included, with 16 threads (Intel(R) Xeon(R) Processor @ 2.80GHz).

Then they were found with those settings in the hybrid HSE06.

```
       N       E                     dE             d eps       ncg     rms          rms(c)
DAV:   1    -0.389785313322E+03   -0.38979E+03   -0.62201E+00  2256   0.455E+01    0.138E+02
DAV:   2    -0.389822777828E+03   -0.37465E-01   -0.96086E-01  2372   0.797E+00    0.140E+02
DAV:   3    -0.389775848441E+03    0.46929E-01   -0.10600E-01  2416   0.369E+00    0.120E+02
DAV:   4    -0.389764261377E+03    0.11587E-01   -0.37823E-02  2316   0.116E+00    0.925E+01
DAV:   5    -0.389759195035E+03    0.50663E-02   -0.11162E-02  2236   0.584E-01    0.692E+01
DAV:   6    -0.389757550516E+03    0.16445E-02   -0.29423E-03   976   0.339E-01    0.517E+01
DAV:   7    -0.389756917740E+03    0.63278E-03   -0.15143E-03   876   0.301E-01    0.388E+01
DAV:   8    -0.389756606011E+03    0.31173E-03   -0.11102E-03   688   0.384E-01    0.291E+01
DAV:   9    -0.389756579060E+03    0.26950E-04   -0.17955E-03   776   0.298E-01    0.219E+01
DAV:  10    -0.389756611130E+03   -0.32070E-04   -0.10555E-03   704   0.434E-01    0.165E+01
DAV:  11    -0.389756690241E+03   -0.79111E-04   -0.10639E-03   688   0.218E-01    0.124E+01
DAV:  12    -0.389756751476E+03   -0.61235E-04   -0.69186E-04   688   0.400E-01    0.937E+00
DAV:  13    -0.389756795977E+03   -0.44501E-04   -0.46301E-04   688   0.171E-01    0.706E+00
DAV:  14    -0.389756832156E+03   -0.36179E-04   -0.34466E-04   688   0.240E-01
   1 F= -.38975683E+03 E0= -.38975683E+03  d E =-.527631E-63
```

```
* Integrated atomic properties
# Integrable properties 1 to 4
# Id   cp   ncp   Name  Z   mult     Volume            Pop             Lap          electrons
  1    1    1      O    8   --   9.09588043E+01  9.43286153E+00 -4.65728860E-01  7.38386311E+00
  2    2    2      O    8   --   1.01196326E+02  9.14224239E+00 -6.31710407E-02  7.14224291E+00
  3    3    3      O    8   --   8.72426752E+01  9.43602837E+00 -1.15680303E+00  7.39293298E+00
  4    4    4      O    8   --   8.85300838E+01  9.38296631E+00 -8.54396017E-01  7.37609317E+00
  5    5    5      O    8   --   8.75823612E+01  9.37113568E+00 -6.56081655E-01  7.33968006E+00
  6    6    6      O    8   --   8.93022571E+01  9.36677476E+00 -1.79874255E-01  7.37356277E+00
  7    7    7      O    8   --   8.52372077E+01  9.14473995E+00  1.11302612E+00  7.17446617E+00
  8    8    8      O    8   --   1.05883686E+02  9.02931165E+00 -6.78478206E-01  7.04665612E+00
  9    9    9      O    8   --   9.59591460E+01  9.18795431E+00 -1.97650251E+00  7.17605803E+00
  10   10   10     O    8   --   9.78363877E+01  9.21806928E+00  4.16144600E-01  7.15249118E+00
  11   11   11     O    8   --   1.06345180E+02  9.01707141E+00 -4.59441556E-01  7.04669386E+00
  12   12   12     O    8   --   8.65049766E+01  9.23360576E+00  4.92838157E-01  7.17151163E+00
  13   13   13     O    8   --   8.15125461E+01  9.39623282E+00 -3.37722036E-01  7.39175326E+00
  14   14   14     O    8   --   8.20402426E+01  9.44646675E+00  1.88011835E+00  7.42935146E+00
  15   15   15     O    8   --   8.61064994E+01  9.44186399E+00 -7.64635106E-01  7.41358562E+00
  16   16   16     O    8   --   7.99814875E+01  9.57170621E+00 -1.99063518E+00  7.55178592E+00
  17   17   17     O    8   --   8.97148971E+01  9.16356863E+00 -2.79754933E-01  7.16056443E+00
  18   18   18     O    8   --   8.03020909E+01  9.43091922E+00 -1.05392428E-01  7.38452437E+00
  19   19   19     O    8   --   1.05024874E+02  8.96625173E+00 -3.12888773E-01  6.94320361E+00
  20   20   20     O    8   --   1.12514162E+02  8.95113939E+00  4.65842807E-01  6.96974403E+00
  21   21   21     O    8   --   1.16425220E+02  9.10941738E+00  3.39998532E-01  7.01227755E+00
  22   22   22     O    8   --   1.06527556E+02  8.92638829E+00 -5.99468907E-01  6.95991186E+00
  23   23   23     O    8   --   9.17786259E+01  9.06111804E+00 -4.63623182E-01  7.03632587E+00
  24   24   24     O    8   --   9.28121660E+01  9.04602190E+00  1.11725740E+00  7.05025707E+00
  25   25   25     O    8   --   7.57118092E+01  9.42372539E+00  8.66893348E-01  7.36274247E+00
  26   26   26     O    8   --   7.87593916E+01  9.22203322E+00 -5.98869330E-01  7.22116948E+00
  27   27   27     Al   13  --   2.19866424E+01  1.06839595E+01 -9.89300567E-01  4.99119293E-01
  28   28   28     Al   13  --   2.23513453E+01  1.04821942E+01  2.09360956E+00  4.84034545E-01
  29   29   29     Al   13  --   2.26437294E+01  1.02242178E+01  5.67758201E-01  4.86068541E-01
  30   30   30     Al   13  --   2.21867070E+01  1.06608343E+01  2.08897897E+00  4.89420364E-01
  31   31   31     Zn   30  --   6.26995203E+01  3.06498517E+01 -2.57325514E-01  1.05393511E+01
  32   32   32     Zn   30  --   6.16241702E+01  2.75392049E+01  6.08902903E-01  1.05371935E+01
  33   33   33     W    74  --   6.04744501E+01  6.84286658E+01 -3.04662949E-01  1.08553372E+01
  34   34   34     W    74  --   6.03472650E+01  6.94919825E+01 -8.49813715E-01  1.08597504E+01
  35   35   35     W    74  --   6.18802754E+01  7.06316799E+01  2.63950443E+00  1.08627703E+01
  36   36   36     W    74  --   6.09017163E+01  6.64829121E+01  5.16497523E-02  1.08772733E+01
  37   37   37     W    74  --   6.26516859E+01  6.68560485E+01 -2.87326951E-01  1.09177265E+01
  38   38   38     W    74  --   6.55080318E+01  6.68596388E+01 -1.10626412E-01  1.09285058E+01
------------------------------------------------------------------------------------------------
  Sum                            2.98704620E+03  7.49110804E+02  1.16975873E-11  2.76000000E+02
```

The error bar is the root of the sum of the squares of the two changes in each element's mean. It covers the settings and the choice between these two functionals, and not the choice of how to divide space.

| Element | First run (e) | Lighter settings (e) | HSE06 (e) | ± |
| --- | --- | --- | --- | --- |
| Al | +2.522 | +2.521 | +2.510 | 0.011 |
| Zn | +1.456 | +1.456 | +1.462 | 0.006 |
| W | +3.060 | +3.057 | +3.116 | 0.059 |
| O | -1.206 | -1.205 | -1.218 | 0.013 |

Hirshfeld's rule divides space otherwise. It shares the density at each point among the atoms in proportion to their free, neutral densities, and usually gives smaller charges. Here it was applied to the smooth valence density of the first run.

```
* Integrated atomic properties
# Integrable properties 1 to 4
# Id   cp   ncp   Name  Z   mult     Volume            Pop             Lap          electrons
  1    1    1      O    8   --   5.22047894E+01  8.26588116E+00 -2.82432244E+00  6.24527926E+00
  2    2    2      O    8   --   6.22851467E+01  8.26186971E+00 -2.24109876E+00  6.22640551E+00
  3    3    3      O    8   --   5.31398713E+01  8.35749428E+00 -2.73820048E+00  6.27397802E+00
  4    4    4      O    8   --   5.17535574E+01  8.27873168E+00 -2.80199510E+00  6.24454801E+00
  5    5    5      O    8   --   5.14110793E+01  8.30075686E+00 -2.76842737E+00  6.23533261E+00
  6    6    6      O    8   --   5.22892138E+01  8.26774012E+00 -2.79785191E+00  6.25725555E+00
  7    7    7      O    8   --   5.44658805E+01  8.27577987E+00 -2.29227166E+00  6.27327656E+00
  8    8    8      O    8   --   7.05467659E+01  8.28354905E+00 -2.00954917E+00  6.24563945E+00
  9    9    9      O    8   --   5.78510295E+01  8.27159934E+00 -2.28552807E+00  6.27971338E+00
  10   10   10     O    8   --   5.78857040E+01  8.25785399E+00 -2.24270588E+00  6.26357576E+00
  11   11   11     O    8   --   7.10579183E+01  8.25391144E+00 -1.98146992E+00  6.25904499E+00
  12   12   12     O    8   --   5.48880760E+01  8.32219309E+00 -2.28414071E+00  6.27588914E+00
  13   13   13     O    8   --   4.94650764E+01  8.31132368E+00 -2.83538358E+00  6.26507458E+00
  14   14   14     O    8   --   4.91693406E+01  8.32209485E+00 -2.85703398E+00  6.27042872E+00
  15   15   15     O    8   --   5.08772286E+01  8.32236586E+00 -2.85591359E+00  6.26955686E+00
  16   16   16     O    8   --   4.69798971E+01  8.29369413E+00 -3.12772759E+00  6.27212732E+00
  17   17   17     O    8   --   5.77044657E+01  8.28461687E+00 -2.27444502E+00  6.23983996E+00
  18   18   18     O    8   --   4.89379445E+01  8.31961014E+00 -2.82324648E+00  6.26480294E+00
  19   19   19     O    8   --   7.08325136E+01  8.23624235E+00 -1.68018966E+00  6.23466187E+00
  20   20   20     O    8   --   6.90024564E+01  8.24789181E+00 -1.79659605E+00  6.22757814E+00
  21   21   21     O    8   --   6.85468204E+01  8.23978438E+00 -1.83674771E+00  6.24262856E+00
  22   22   22     O    8   --   7.09821213E+01  8.26400207E+00 -1.70018798E+00  6.24752209E+00
  23   23   23     O    8   --   5.91143974E+01  8.27494993E+00 -1.95074832E+00  6.24222974E+00
  24   24   24     O    8   --   5.97741271E+01  8.25867240E+00 -1.93977464E+00  6.25284661E+00
  25   25   25     O    8   --   4.75815633E+01  8.28040566E+00 -2.83226881E+00  6.27938692E+00
  26   26   26     O    8   --   5.23962554E+01  8.27537777E+00 -2.46274204E+00  6.28539003E+00
  27   27   27     Al   13  --   8.68669494E+01  1.25543851E+01  5.52140391E+00  2.70667930E+00
  28   28   28     Al   13  --   9.54927357E+01  1.24718645E+01  5.66657721E+00  2.66209773E+00
  29   29   29     Al   13  --   9.22425736E+01  1.25795162E+01  5.65366860E+00  2.66511959E+00
  30   30   30     Al   13  --   8.93349779E+01  1.25333372E+01  5.61822485E+00  2.68349902E+00
  31   31   31     Zn   30  --   1.18234191E+02  2.88389097E+01  2.54568916E+00  1.15177616E+01
  32   32   32     Zn   30  --   1.17020089E+02  3.00094083E+01  2.58123202E+00  1.15232714E+01
  33   33   33     W    74  --   1.41623243E+02  7.40801863E+01  5.83009130E+00  1.32558494E+01
  34   34   34     W    74  --   1.42132968E+02  7.32853138E+01  5.86608934E+00  1.32640470E+01
  35   35   35     W    74  --   1.56879979E+02  7.07695212E+01  5.84119926E+00  1.32468494E+01
  36   36   36     W    74  --   1.42304366E+02  7.09525494E+01  5.81210180E+00  1.32675212E+01
  37   37   37     W    74  --   1.48927660E+02  7.11675248E+01  5.72791427E+00  1.32767693E+01
  38   38   38     W    74  --   1.64843227E+02  7.00629815E+01  5.57637521E+00  1.32565221E+01
------------------------------------------------------------------------------------------------
  Sum                            2.98704620E+03  7.54633890E+02  5.59995605E-10  2.76000000E+02
```

critic2 took 22.2 s, reading the grids included, with 16 threads (AMD EPYC).

| Element | Valence | Mean N | Hirshfeld charge (e) | Bader charge (e) |
| --- | --- | --- | --- | --- |
| Al | 3 | 2.679 | +0.321 | +2.522 |
| Zn | 12 | 11.521 | +0.479 | +1.456 |
| W | 14 | 13.261 | +0.739 | +3.060 |
| O | 6 | 6.257 | -0.257 | -1.206 |

The nominal charges are oxidation states that were assumed with the composition, and not calculated, so they need not be this structure's. Against them the mean Bader charges are Al +2.52 for +3 (84%), Zn +1.46 for +2 (73%), W +3.06 for +6 (51%) and O -1.21 for -2 (60%).

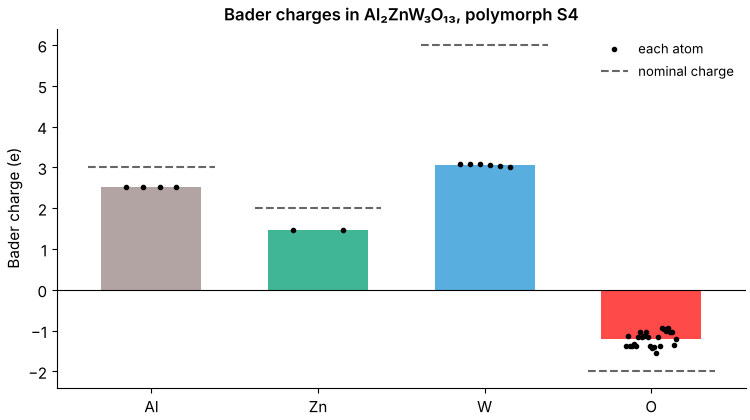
The Bader charge of each atom (dots) and each element's mean (bars), with the assumed nominal charges (dashed).

Neighbours are pairs with no third atom in the sphere that they span, and within 1.2 times either atom's nearest distance, with each distance scaled by the two covalent radii. A contact with under a fifth of the density of the densest one between the same elements is left out, as is one whose line dips twice. Along each pair's straight line the density of all electrons was interpolated, and its least value found. That lies close to the bond critical point of an unbent bond. It is low where closed shells touch, and higher where electrons are shared. Its place divides the distance into two radii.

| Pair | Distance (Å) | In the cell | Least density (e/Å³) | First radius (Å) | Second radius (Å) |
| --- | --- | --- | --- | --- | --- |
| W3–O20 | 1.736 | 1 | 1.671 | 0.92 | 0.82 |
| W4–O19 | 1.741 | 1 | 1.704 | 0.92 | 0.82 |
| W6–O21 | 1.743 | 1 | 1.635 | 0.92 | 0.82 |
| W5–O22 | 1.744 | 1 | 1.696 | 0.92 | 0.82 |
| W1–O23 | 1.766 | 1 | 1.553 | 0.94 | 0.83 |
| W2–O24 | 1.769 | 1 | 1.542 | 0.94 | 0.83 |
| W5–O2 | 1.771 | 1 | 1.533 | 0.94 | 0.83 |
| W2–O17 | 1.791 | 1 | 1.457 | 0.95 | 0.84 |
| W6–O11 | 1.815 | 1 | 1.417 | 0.96 | 0.85 |
| W6–O10 | 1.833 | 1 | 1.337 | 0.97 | 0.86 |
| W1–O5 | 1.871 | 1 | 1.199 | 0.99 | 0.88 |
| W2–O4 | 1.895 | 1 | 1.127 | 1.00 | 0.89 |
| W4–O1 | 1.896 | 1 | 1.124 | 1.00 | 0.89 |
| W1–O8 | 1.899 | 1 | 1.142 | 1.01 | 0.89 |
| W3–O6 | 1.906 | 1 | 1.110 | 1.01 | 0.90 |
| W3–O8 | 1.913 | 1 | 1.104 | 1.01 | 0.90 |
| W5–O18 | 1.914 | 1 | 1.077 | 1.01 | 0.90 |
| W4–O13 | 1.930 | 1 | 1.038 | 1.02 | 0.91 |
| W5–O7 | 1.937 | 1 | 1.029 | 1.03 | 0.91 |
| W3–O9 | 1.940 | 1 | 1.030 | 1.03 | 0.91 |
| W6–O3 | 1.942 | 1 | 1.027 | 1.03 | 0.91 |
| W4–O12 | 1.943 | 1 | 1.017 | 1.03 | 0.91 |
| W1–O14 | 1.953 | 1 | 0.978 | 1.04 | 0.92 |
| W3–O15 | 1.958 | 1 | 0.973 | 1.04 | 0.92 |
| W2–O7 | 1.989 | 1 | 0.918 | 1.05 | 0.93 |
| W1–O12 | 2.034 | 1 | 0.830 | 1.06 | 0.98 |
| W1–O26 | 2.043 | 1 | 0.823 | 1.06 | 0.98 |
| W4–O26 | 2.044 | 1 | 0.812 | 1.06 | 0.98 |
| W4–O9 | 2.045 | 1 | 0.805 | 1.06 | 0.98 |
| W2–O11 | 2.078 | 1 | 0.724 | 1.08 | 1.00 |
| W2–O25 | 2.083 | 1 | 0.743 | 1.08 | 1.00 |
| W6–O16 | 2.159 | 1 | 0.605 | 1.12 | 1.04 |
| W5–O25 | 2.175 | 1 | 0.586 | 1.13 | 1.04 |
| W3–O26 | 2.194 | 1 | 0.559 | 1.14 | 1.05 |
| W5–O10 | 2.199 | 1 | 0.533 | 1.14 | 1.06 |
| W6–O25 | 2.300 | 1 | 0.437 | 1.17 | 1.13 |
| Zn1–O21 | 1.955 | 1 | 0.590 | 0.96 | 1.00 |
| Zn2–O24 | 1.985 | 1 | 0.547 | 0.97 | 1.01 |
| Zn2–O20 | 2.019 | 1 | 0.504 | 0.99 | 1.03 |
| Zn2–O12 | 2.022 | 1 | 0.511 | 0.99 | 1.03 |
| Zn2–O10 | 2.028 | 1 | 0.495 | 0.99 | 1.03 |
| Zn1–O23 | 2.036 | 1 | 0.483 | 1.00 | 1.04 |
| Zn1–O9 | 2.046 | 1 | 0.483 | 1.00 | 1.04 |
| Zn1–O7 | 2.048 | 1 | 0.478 | 1.00 | 1.04 |
| Zn1–O19 | 2.116 | 1 | 0.409 | 1.04 | 1.08 |
| Zn2–O22 | 2.149 | 1 | 0.382 | 1.05 | 1.10 |
| Zn2–O23 | 2.304 | 1 | 0.264 | 1.13 | 1.18 |
| Al1–O14 | 1.818 | 1 | 0.568 | 0.76 | 1.05 |
| Al2–O2 | 1.819 | 1 | 0.547 | 0.76 | 1.06 |
| Al3–O17 | 1.833 | 1 | 0.530 | 0.77 | 1.06 |
| Al1–O1 | 1.839 | 1 | 0.531 | 0.77 | 1.07 |
| Al4–O3 | 1.865 | 1 | 0.496 | 0.78 | 1.08 |
| Al2–O4 | 1.876 | 1 | 0.481 | 0.79 | 1.09 |
| Al4–O18 | 1.876 | 1 | 0.486 | 0.79 | 1.09 |
| Al1–O3 | 1.882 | 1 | 0.499 | 0.79 | 1.09 |
| Al3–O6 | 1.887 | 1 | 0.473 | 0.79 | 1.09 |
| Al3–O13 | 1.889 | 1 | 0.473 | 0.79 | 1.10 |
| Al4–O4 | 1.899 | 1 | 0.454 | 0.80 | 1.10 |
| Al2–O15 | 1.903 | 1 | 0.459 | 0.80 | 1.10 |
| Al1–O16 | 1.906 | 1 | 0.470 | 0.78 | 1.12 |
| Al3–O16 | 1.907 | 1 | 0.464 | 0.78 | 1.13 |
| Al2–O5 | 1.910 | 1 | 0.439 | 0.80 | 1.11 |
| Al4–O14 | 1.911 | 1 | 0.444 | 0.80 | 1.11 |
| Al4–O15 | 1.916 | 1 | 0.444 | 0.79 | 1.13 |
| Al1–O6 | 1.929 | 1 | 0.423 | 0.79 | 1.14 |
| Al2–O1 | 1.942 | 1 | 0.404 | 0.80 | 1.15 |
| Al4–O13 | 1.945 | 1 | 0.405 | 0.80 | 1.15 |
| Al3–O5 | 1.962 | 1 | 0.381 | 0.80 | 1.16 |
| Al2–O16 | 1.974 | 1 | 0.387 | 0.81 | 1.16 |
| Al3–O18 | 1.982 | 1 | 0.369 | 0.81 | 1.17 |
| Al1–O25 | 2.007 | 1 | 0.349 | 0.82 | 1.18 |

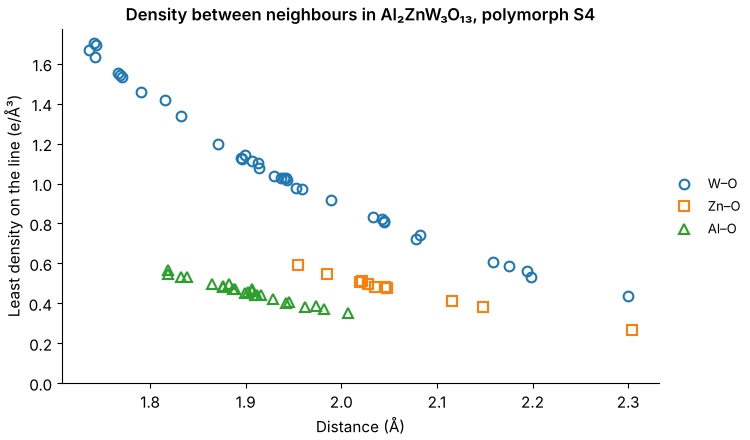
The least electron density on the straight line between each pair of neighbours, against their distance.

This is the density in e/Å³ along the densest contact of each pair of elements, against the share of the way from the first atom to the second.

| Share | W–O, 1.74 Å | Zn–O, 1.95 Å | Al–O, 1.82 Å |
| --- | --- | --- | --- |
| 0.15 | 152 | 43.7 | 24.8 |
| 0.20 | 48.1 | 20.7 | 10.1 |
| 0.25 | 18.5 | 8.7 | 3.96 |
| 0.30 | 9.5 | 3.69 | 1.62 |
| 0.35 | 5.52 | 1.71 | 0.812 |
| 0.40 | 3.38 | 0.926 | 0.584 |
| 0.45 | 2.27 | 0.643 | 0.592 |
| 0.50 | 1.78 | 0.593 | 0.72 |
| 0.55 | 1.72 | 0.692 | 0.953 |
| 0.60 | 1.96 | 0.943 | 1.32 |
| 0.65 | 2.46 | 1.4 | 1.88 |
| 0.70 | 3.26 | 2.12 | 2.69 |
| 0.75 | 4.4 | 3.24 | 3.84 |
| 0.80 | 5.83 | 4.81 | 5.34 |
| 0.85 | 7.83 | 6.77 | 7.29 |

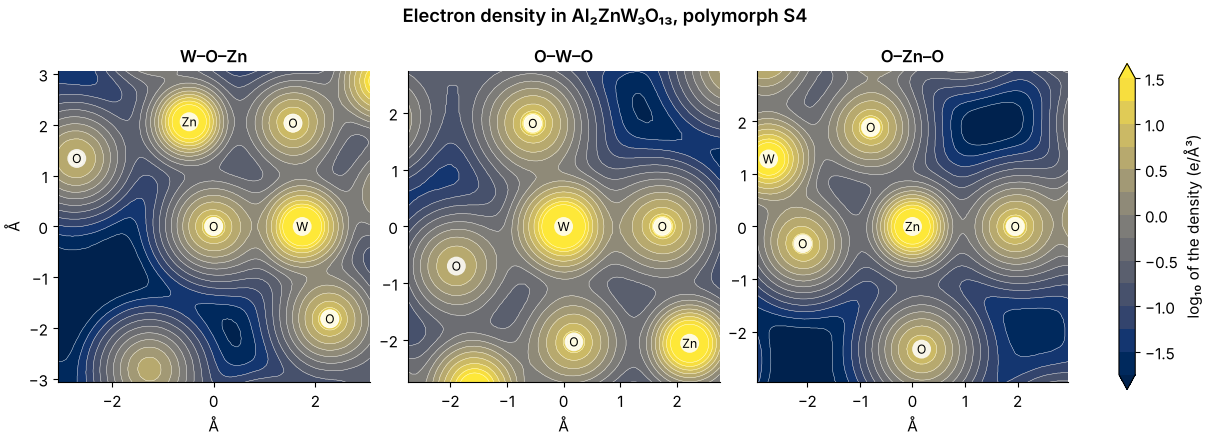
The density of all electrons in planes through W–O–Zn, O–W–O and O–Zn–O, with contours a quarter of a decade apart. Atoms within 0.35 Å of a plane are labelled.

The electron localisation function, ELF, is near 1 where electrons pair, 0.5 in a uniform gas, and near 0 between closed shells. It was found from the smooth valence orbitals on a grid of 48×48×60 points, so it is only qualitative near a nucleus, and means nothing inside the cores. These are its values along the same lines.

| Share | W–O | Zn–O | Al–O |
| --- | --- | --- | --- |
| 0.25 | 0.84 | 0.03 | 0.16 |
| 0.30 | 0.80 | 0.08 | 0.35 |
| 0.35 | 0.70 | 0.13 | 0.55 |
| 0.40 | 0.53 | 0.15 | 0.69 |
| 0.45 | 0.37 | 0.15 | 0.77 |
| 0.50 | 0.33 | 0.20 | 0.81 |
| 0.55 | 0.43 | 0.40 | 0.85 |
| 0.60 | 0.61 | 0.68 | 0.86 |
| 0.65 | 0.74 | 0.83 | 0.87 |
| 0.70 | 0.79 | 0.86 | 0.85 |
| 0.75 | 0.77 | 0.85 | 0.81 |

| Pair | Mean ELF where the density is least |
| --- | --- |
| W–O | 0.31 |
| Zn–O | 0.14 |
| Al–O | 0.68 |

Only the outer shell of Al counts in this ELF, which raises it beside that element even where a bond is ionic. A high value there doesn't show covalent bonding.

Its maxima above 0.6 that lie over 0.45 Å from every nucleus mark bonding pairs, lone pairs, or the closed outer shell of an anion or a cation. One this close to a heavy atom can lie inside its core. In a void with almost no density the function is unreliable. Those over 0.5 Å beyond the nearest atom's covalent radius aren't listed. This is the highest beside each site.

| Nearest site | ELF | Fractional position | Distance (Å) | Next nearest | Its distance (Å) |
| --- | --- | --- | --- | --- | --- |
| O19 | 0.89 | 0.438 0.583 0.450 | 0.61 | Zn1 | 1.93 |
| O22 | 0.88 | 0.104 0.208 0.600 | 0.60 | Zn2 | 2.25 |
| W6 | 0.88 | 0.000 0.854 0.700 | 0.47 | O11 | 1.61 |
| O2 | 0.88 | 0.312 0.042 0.933 | 0.63 | Al2 | 1.19 |
| O8 | 0.88 | 0.250 0.000 0.400 | 0.61 | W1 | 2.29 |
| O11 | 0.87 | 0.271 0.833 0.633 | 0.56 | W6 | 2.19 |
| O4 | 0.87 | 0.396 0.792 0.933 | 0.68 | Al2 | 1.22 |
| O6 | 0.87 | 0.792 0.062 0.100 | 0.64 | Al3 | 1.25 |
| O17 | 0.87 | 0.688 0.250 0.933 | 0.60 | Al3 | 1.24 |
| O16 | 0.87 | 0.125 0.958 0.933 | 0.67 | Al2 | 1.35 |
| W2 | 0.87 | 0.521 0.542 0.800 | 0.45 | O4 | 1.60 |
| W5 | 0.87 | 0.104 0.312 0.800 | 0.51 | O18 | 1.58 |
| O20 | 0.87 | 0.729 0.708 0.433 | 0.58 | Zn2 | 1.49 |
| O3 | 0.87 | 0.729 0.896 0.917 | 0.58 | Al4 | 2.11 |
| O18 | 0.87 | 0.833 0.500 0.933 | 0.68 | Al4 | 1.22 |
| O13 | 0.87 | 0.688 0.333 0.100 | 0.65 | Al3 | 1.27 |
| O14 | 0.87 | 0.958 0.625 0.117 | 0.68 | Al1 | 1.18 |
| W4 | 0.87 | 0.417 0.417 0.283 | 0.47 | O9 | 1.58 |
| O26 | 0.87 | 0.354 0.292 0.083 | 0.66 | W4 | 2.39 |
| O1 | 0.87 | 0.125 0.729 0.117 | 0.63 | Al1 | 1.24 |
| O5 | 0.87 | 0.125 0.062 0.083 | 0.65 | Al2 | 1.27 |
| W1 | 0.87 | 0.062 0.333 0.283 | 0.46 | O12 | 1.61 |
| O15 | 0.87 | 0.417 0.875 0.100 | 0.62 | Al2 | 1.30 |
| W3 | 0.87 | 0.562 0.917 0.250 | 0.45 | O15 | 1.59 |
| O25 | 0.87 | 0.146 0.604 0.950 | 0.65 | Al1 | 1.41 |
| O23 | 0.87 | 0.792 0.354 0.433 | 0.59 | Zn1 | 1.54 |
| O21 | 0.86 | 0.771 0.146 0.600 | 0.58 | Zn1 | 1.39 |
| O24 | 0.86 | 0.688 0.542 0.583 | 0.57 | Zn2 | 1.55 |
| O9 | 0.86 | 0.583 0.167 0.417 | 0.61 | Zn1 | 1.60 |
| O12 | 0.86 | 0.083 0.521 0.400 | 0.57 | Zn2 | 1.57 |
| O7 | 0.86 | 0.417 0.375 0.617 | 0.59 | Zn1 | 1.54 |
| O10 | 0.85 | 0.938 0.646 0.617 | 0.59 | Zn2 | 1.48 |

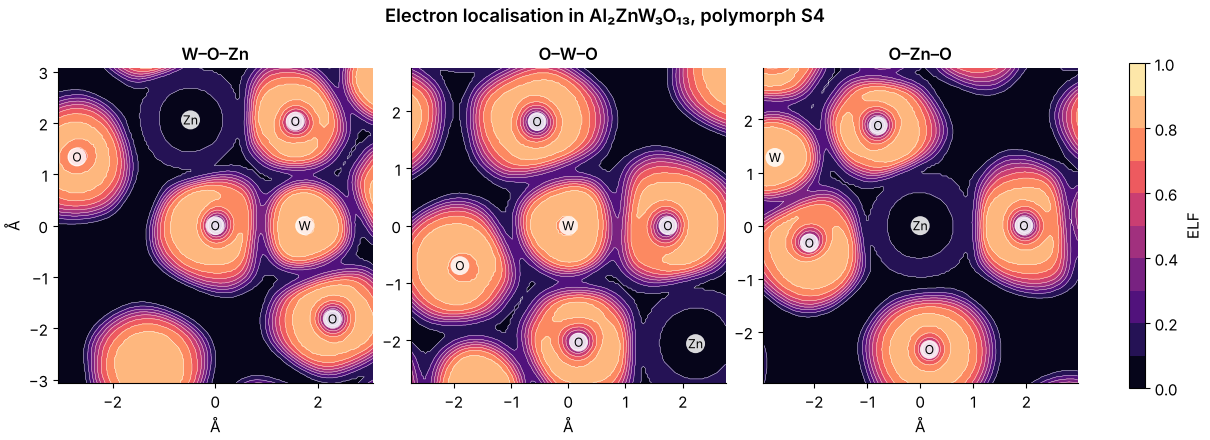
The electron localisation function of the valence electrons in planes through W–O–Zn, O–W–O and O–Zn–O. Atoms within 0.35 Å of a plane are labelled, and values inside their cores mean nothing. Any specks or ragged edges where the density is low are numerical noise.

VASP averages an electron's electrostatic energy in the smooth density over a small sphere round each nucleus. Between atoms of one element, a lower energy tends to bind the core electrons more tightly. It isn't a core level, which also feels exchange and correlation, and the true shape of the atom's own shells inside its sphere. So calculated core levels can split by more or less. These are VASP's values in eV, with the atoms in order of atomic number.

```
 average (electrostatic) potential at core
       1-119.5146       2-119.2177       3-118.5939       4-119.3235       5-119.5525
       6-119.0557       7-119.2815       8-119.3486       9-119.2298      10-119.4116
      11-118.9286      12-119.2497      13-119.0945      14-119.0597      15-118.9744
      16-118.9133      17-119.0347      18-118.9398      19-119.2981      20-119.6385
      21-119.5185      22-119.0198      23-119.5663      24-119.3282      25-118.8647
      26-118.7830      27 -77.1699      28 -77.4005      29 -77.3184      30 -77.2300
      31 -67.6354      32 -67.5540      33-101.0980      34-100.8426      35-100.9714
      36-100.9468      37-100.5744      38-100.6480
```

| Site | Energy at the core (eV) | Below the element's mean (eV) | Madelung potential of the Bader charges (V) | Of the nominal charges (V) |
| --- | --- | --- | --- | --- |
| Al1 | -77.170 | -0.11 | -26.96 | -32.76 |
| Al2 | -77.400 | +0.12 | -28.01 | -36.40 |
| Al3 | -77.318 | +0.04 | -27.83 | -36.01 |
| Al4 | -77.230 | -0.05 | -27.66 | -35.32 |
| Zn1 | -67.635 | +0.04 | -18.64 | -31.42 |
| Zn2 | -67.554 | -0.04 | -18.77 | -31.80 |
| W1 | -101.098 | +0.25 | -31.59 | -58.26 |
| W2 | -100.843 | 0.00 | -32.04 | -59.08 |
| W3 | -100.971 | +0.12 | -31.98 | -59.33 |
| W4 | -100.947 | +0.10 | -31.37 | -57.91 |
| W5 | -100.574 | -0.27 | -31.34 | -58.41 |
| W6 | -100.648 | -0.20 | -31.22 | -58.43 |
| O1 | -119.515 | +0.33 | +20.67 | +30.86 |
| O2 | -119.218 | +0.04 | +15.57 | +27.61 |
| O3 | -118.594 | -0.59 | +19.76 | +29.38 |
| O4 | -119.323 | +0.14 | +20.09 | +29.32 |
| O5 | -119.552 | +0.37 | +19.71 | +29.57 |
| O6 | -119.056 | -0.13 | +19.71 | +28.95 |
| O7 | -119.281 | +0.10 | +15.37 | +28.53 |
| O8 | -119.349 | +0.17 | +13.45 | +27.57 |
| O9 | -119.230 | +0.05 | +15.34 | +27.88 |
| O10 | -119.412 | +0.23 | +15.17 | +28.43 |
| O11 | -118.929 | -0.25 | +12.73 | +26.88 |
| O12 | -119.250 | +0.07 | +15.53 | +28.28 |
| O13 | -119.094 | -0.09 | +20.15 | +29.70 |
| O14 | -119.060 | -0.12 | +21.17 | +30.96 |
| O15 | -118.974 | -0.21 | +19.83 | +28.39 |
| O16 | -118.913 | -0.27 | +22.70 | +29.52 |
| O17 | -119.035 | -0.15 | +15.93 | +27.91 |
| O18 | -118.940 | -0.24 | +20.13 | +29.99 |
| O19 | -119.298 | +0.12 | +10.84 | +21.67 |
| O20 | -119.638 | +0.46 | +11.62 | +22.08 |
| O21 | -119.519 | +0.34 | +12.06 | +22.81 |
| O22 | -119.020 | -0.16 | +10.77 | +21.60 |
| O23 | -119.566 | +0.38 | +12.63 | +21.97 |
| O24 | -119.328 | +0.15 | +12.49 | +21.41 |
| O25 | -118.865 | -0.32 | +19.52 | +35.03 |
| O26 | -118.783 | -0.40 | +16.86 | +34.01 |

The Madelung potentials are Ewald sums over point charges at the other nuclei. A higher one binds electrons more tightly, but it leaves out the atom's own charge and the shapes of its neighbours, so it need not follow small shifts. Their energy, E = ½ Σ qV, is -19.05 eV per atom with the Bader charges and -53.91 with the nominal ones.

## Thermal expansion and heat capacity of polymorph S4

The phonons here are calculated in the learned interatomic potential that was used for the structure search.

A harmonic crystal doesn't expand. A real one does because its frequencies change with strain, so that straining it can lower the phonons' free energy at the cost of some elastic energy. Two routes are taken. The first expands to first order about the static structure, which gives every direction. The second finds the least of the free energy over several volumes, which also gives the bulk modulus against temperature, but it keeps the static shape of the cell at each volume. Neither includes the change of frequency that the phonons' own amplitudes bring.

### Polymorph S4

The structure (P1, 38 atoms) was taken from DFT and relaxed again in the learned potential, since phonons need a structure at rest in the forces that are used. Its volume went from 11.648 to 11.644 Å³ per atom, a change of 0.0%, and the furthest that an atom moved within the cell was 0.088 Å. The conventional cell is then a = 7.300, b = 7.378 and c = 9.604 Å, with α = 80.2°, β = 79.7° and γ = 60.9°.

The force constants come from moving each of the 38 atoms of the primitive cell by ±0.02 Å along three axes, in a supercell of 3534 atoms. On a mesh of 8×8×6 wave vectors, which avoids Γ, the frequencies reach 30.86 THz and average 12.77 THz. The lowest is 0.23 THz, so none is imaginary.

The mesh's modes are spread as follows, per atom of the crystal. Each mode is divided among the elements by their shares of its kinetic energy.

| Frequency (THz) | All | O | Al | Zn | W |
| --- | --- | --- | --- | --- | --- |
| 0.00 to 1.03 | 0.0058 | 0.0013 | 0.0003 | 0.0004 | 0.0037 |
| 1.03 to 2.06 | 0.0493 | 0.0094 | 0.0022 | 0.0057 | 0.0320 |
| 2.06 to 3.09 | 0.1613 | 0.0209 | 0.0041 | 0.0275 | 0.1088 |
| 3.09 to 4.11 | 0.1224 | 0.0170 | 0.0027 | 0.0228 | 0.0798 |
| 4.11 to 5.14 | 0.1309 | 0.0308 | 0.0049 | 0.0247 | 0.0704 |
| 5.14 to 6.17 | 0.1509 | 0.0767 | 0.0100 | 0.0205 | 0.0437 |
| 6.17 to 7.20 | 0.1908 | 0.1124 | 0.0151 | 0.0260 | 0.0373 |
| 7.20 to 8.23 | 0.2120 | 0.1494 | 0.0185 | 0.0185 | 0.0256 |
| 8.23 to 9.26 | 0.1624 | 0.1128 | 0.0289 | 0.0087 | 0.0120 |
| 9.26 to 10.29 | 0.1262 | 0.0964 | 0.0226 | 0.0009 | 0.0064 |
| 10.29 to 11.32 | 0.1414 | 0.1083 | 0.0275 | 0.0004 | 0.0053 |
| 11.32 to 12.34 | 0.1542 | 0.1206 | 0.0281 | 0.0003 | 0.0052 |
| 12.34 to 13.37 | 0.1294 | 0.1055 | 0.0201 | 0.0002 | 0.0036 |
| 13.37 to 14.40 | 0.1335 | 0.1050 | 0.0248 | 0.0001 | 0.0035 |
| 14.40 to 15.43 | 0.1552 | 0.1212 | 0.0295 | 0.0001 | 0.0043 |
| 15.43 to 16.46 | 0.1456 | 0.1170 | 0.0248 | 0.0001 | 0.0036 |
| 16.46 to 17.49 | 0.1032 | 0.0879 | 0.0133 | 0.0001 | 0.0019 |
| 17.49 to 18.52 | 0.0687 | 0.0553 | 0.0122 | 0.0001 | 0.0011 |
| 18.52 to 19.55 | 0.0969 | 0.0827 | 0.0119 | 0.0001 | 0.0022 |
| 19.55 to 20.57 | 0.0717 | 0.0659 | 0.0037 | 0.0002 | 0.0019 |
| 20.57 to 21.60 | 0.0639 | 0.0585 | 0.0034 | 0.0001 | 0.0018 |
| 21.60 to 22.63 | 0.0314 | 0.0293 | 0.0008 | 0.0000 | 0.0013 |
| 22.63 to 23.66 | 0.0380 | 0.0352 | 0.0011 | 0.0000 | 0.0016 |
| 23.66 to 24.69 | 0.0711 | 0.0664 | 0.0018 | 0.0001 | 0.0029 |
| 24.69 to 25.72 | 0.0470 | 0.0443 | 0.0007 | 0.0000 | 0.0019 |
| 25.72 to 26.75 | 0.0291 | 0.0270 | 0.0007 | 0.0000 | 0.0013 |
| 26.75 to 27.77 | 0.0374 | 0.0346 | 0.0004 | 0.0000 | 0.0024 |
| 27.77 to 28.80 | 0.0651 | 0.0615 | 0.0004 | 0.0000 | 0.0032 |
| 28.80 to 29.83 | 0.0611 | 0.0580 | 0.0006 | 0.0000 | 0.0025 |
| 29.83 to 30.86 | 0.0441 | 0.0413 | 0.0003 | 0.0001 | 0.0024 |

#### Heat capacity and entropy

With x = hν/kT, a mode adds k·x²eˣ/(eˣ − 1)² to the heat capacity, k[x/(eˣ − 1) − ln(1 − e⁻ˣ)] to the entropy, and hν/2 + kT ln(1 − e⁻ˣ) to the free energy. These are averaged over the mesh, and given per atom. The mean square frequency is 219.15 THz², which corresponds to a Debye temperature of (h/k)·√(5⟨ν²⟩/3) = 917 K.

| T (K) | Free energy (meV) | Energy (meV) | Entropy (k) | Cv (k) | Cv (J/(g K)) |
| --- | --- | --- | --- | --- | --- |
| 0 | 79.24 | 79.24 | 0.0000 | 0.0000 | 0.0000 |
| 30 | 79.22 | 79.32 | 0.0374 | 0.1003 | 0.0180 |
| 40 | 79.17 | 79.44 | 0.0771 | 0.1807 | 0.0325 |
| 50 | 79.08 | 79.63 | 0.1269 | 0.2701 | 0.0486 |
| 75 | 78.65 | 80.47 | 0.2821 | 0.5154 | 0.0926 |
| 100 | 77.85 | 81.86 | 0.4649 | 0.7672 | 0.1379 |
| 125 | 76.64 | 83.77 | 0.6623 | 1.0074 | 0.1811 |
| 150 | 74.99 | 86.18 | 0.8657 | 1.2278 | 0.2207 |
| 200 | 70.38 | 92.31 | 1.2722 | 1.6011 | 0.2878 |
| 250 | 64.05 | 99.86 | 1.6620 | 1.8901 | 0.3398 |
| 300 | 56.10 | 108.50 | 2.0270 | 2.1104 | 0.3794 |
| 350 | 46.62 | 117.97 | 2.3655 | 2.2781 | 0.4095 |
| 400 | 35.75 | 128.07 | 2.6784 | 2.4065 | 0.4326 |
| 450 | 23.58 | 138.66 | 2.9679 | 2.5058 | 0.4504 |
| 500 | 10.20 | 149.63 | 3.2361 | 2.5835 | 0.4644 |
| 600 | −19.81 | 172.41 | 3.7177 | 2.6946 | 0.4844 |
| 700 | −53.70 | 195.97 | 4.1389 | 2.7678 | 0.4975 |
| 800 | −91.00 | 220.05 | 4.5120 | 2.8180 | 0.5065 |
| 900 | −131.35 | 244.49 | 4.8460 | 2.8539 | 0.5130 |
| 1000 | −174.43 | 269.21 | 5.1482 | 2.8802 | 0.5177 |

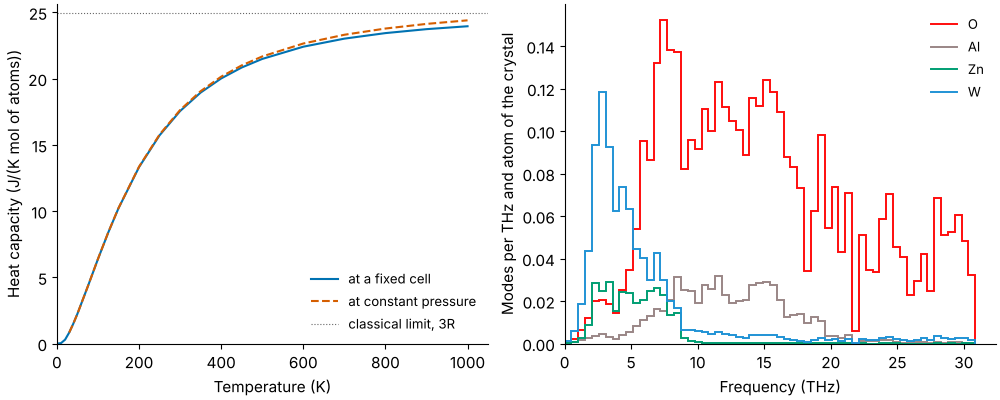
The lattice's heat capacity in S4 (left), and the density of the phonons from which it comes, divided among the elements by their shares of each mode's kinetic energy (right).

#### Stiffness

The cell was strained by ±0.6% in each of the six Voigt directions, with shears as engineering strains, and its atoms were relaxed each time. x, y and z are the Cartesian axes in which the conventional cell's unit vectors are a = (1.000, 0.000, 0.000), b = (0.487, 0.874, 0.000), c = (0.178, 0.095, 0.979). Stresses are in GPa, and positive in tension.

| Strain | xx | yy | zz | yz | xz | xy | Energy (meV/atom) | Largest shift (Å) |
| --- | --- | --- | --- | --- | --- | --- | --- | --- |
| +xx | 1.506 | 0.471 | 0.556 | −0.051 | −0.010 | −0.061 | 0.333 | 0.016 |
| −xx | −1.547 | −0.493 | −0.582 | 0.051 | 0.018 | 0.059 | 0.336 | 0.016 |
| +yy | 0.474 | 1.277 | 0.499 | −0.026 | 0.035 | −0.073 | 0.283 | 0.017 |
| −yy | −0.491 | −1.324 | −0.521 | 0.023 | −0.040 | 0.068 | 0.290 | 0.017 |
| +zz | 0.556 | 0.497 | 1.178 | −0.080 | 0.041 | −0.104 | 0.261 | 0.017 |
| −zz | −0.582 | −0.523 | −1.200 | 0.082 | −0.044 | 0.105 | 0.264 | 0.017 |
| +yz | −0.049 | −0.026 | −0.083 | 0.244 | −0.026 | 0.029 | 0.053 | 0.018 |
| −yz | 0.053 | 0.023 | 0.081 | −0.233 | 0.017 | −0.025 | 0.051 | 0.019 |
| +xz | −0.015 | 0.034 | 0.038 | −0.020 | 0.198 | −0.023 | 0.044 | 0.022 |
| −xz | 0.012 | −0.042 | −0.047 | 0.023 | −0.211 | 0.021 | 0.046 | 0.020 |
| +xy | −0.064 | −0.073 | −0.106 | 0.027 | −0.023 | 0.474 | 0.107 | 0.012 |
| −xy | 0.057 | 0.068 | 0.103 | −0.027 | 0.022 | −0.473 | 0.106 | 0.011 |

Each column of the stiffness is the difference between two such stresses over 0.012. So C₁₁ = (1.506 − (−1.547))/0.012 = 254.5 GPa. Making the matrix symmetric and giving it the relaxed structure's symmetry changes no entry by more than 0.1 GPa.

| C (GPa) | xx | yy | zz | yz | xz | xy |
| --- | --- | --- | --- | --- | --- | --- |
| xx | 254.5 | 80.4 | 94.8 | −8.5 | −2.3 | −10.1 |
| yy | 80.4 | 216.7 | 85.0 | −4.1 | 6.3 | −11.8 |
| zz | 94.8 | 85.0 | 198.1 | −13.6 | 7.1 | −17.4 |
| yz | −8.5 | −4.1 | −13.6 | 39.7 | −3.6 | 4.5 |
| xz | −2.3 | 6.3 | 7.1 | −3.6 | 34.1 | −3.7 |
| xy | −10.1 | −11.8 | −17.4 | 4.5 | −3.7 | 78.9 |

Its least eigenvalue is 31.9 GPa, so it resists every strain. Its inverse is the compliance S, and one over the sum of S's upper left nine entries is the static bulk modulus under even pressure, 126.6 GPa.

#### Grüneisen parameters

The force constants were calculated again in each of the twelve strained cells. A mode with eigenvector e and angular frequency ω then has γᵢ = −⟨e|∂D/∂εᵢ|e⟩/(2ω²) = −∂ln ω/∂εᵢ, where D is the dynamical matrix, and its volume parameter is the mean of γ along x, y and z. The optical modes at Γ are these. Modes within 0.005 THz share their mean. No separate long-range electric term is added to the phonons, so the splitting of longitudinal from transverse optical modes is missing at Γ and rough near it.

| Mode | THz | Mostly | γ xx | γ yy | γ zz | γ volume |
| --- | --- | --- | --- | --- | --- | --- |
| 4 | 1.95 | W 58% | 2.16 | 1.35 | 0.38 | 1.30 |
| 5 | 2.26 | W 66% | −1.27 | 1.27 | −1.26 | −0.42 |
| 6 | 2.62 | W 69% | 1.45 | 1.62 | 1.27 | 1.45 |
| 7 | 2.85 | W 75% | 0.68 | 1.34 | 0.00 | 0.67 |
| 8 | 3.08 | W 73% | 0.66 | 1.36 | 0.80 | 0.94 |
| 9 | 3.12 | W 74% | 2.75 | 1.14 | 1.92 | 1.94 |
| 10 | 3.26 | Zn 54% | 1.14 | 0.93 | 2.23 | 1.43 |
| 11 | 3.64 | W 81% | 0.64 | 0.96 | 0.65 | 0.75 |
| 12 | 3.74 | W 72% | 0.82 | 1.11 | 0.52 | 0.81 |
| 13 | 4.24 | W 59% | 1.38 | 1.02 | 0.79 | 1.06 |
| 14 | 4.50 | W 58% | 0.44 | 0.81 | −0.07 | 0.39 |
| 15 | 4.55 | W 67% | 0.68 | 1.20 | 0.86 | 0.91 |
| 16 | 4.68 | W 44% | 1.97 | 2.44 | 3.15 | 2.52 |
| 17 | 4.92 | O 42% | 0.98 | 0.81 | 0.95 | 0.91 |
| 18 | 5.03 | W 42% | 1.08 | 1.30 | 1.54 | 1.31 |
| 19 | 5.11 | W 50% | 0.87 | 1.40 | 1.57 | 1.28 |
| 20 | 5.40 | W 53% | 0.90 | 0.90 | 0.64 | 0.82 |
| 21 | 5.69 | O 57% | 0.35 | 0.11 | −0.14 | 0.10 |
| 22 | 5.85 | O 78% | −0.17 | 1.06 | 0.19 | 0.36 |
| 23 | 6.03 | O 50% | 0.90 | 1.58 | 1.73 | 1.40 |
| 24 | 6.10 | O 63% | −0.46 | 0.87 | −0.23 | 0.06 |
| 25 | 6.23 | O 54% | 0.58 | 0.87 | 0.73 | 0.73 |
| 26 | 6.53 | O 44% | 1.33 | 0.94 | 1.37 | 1.21 |
| 27 | 6.64 | O 42% | 0.95 | 0.93 | 1.17 | 1.02 |
| 28 | 6.80 | O 43% | 1.13 | 0.89 | 0.73 | 0.92 |
| 29 | 6.94 | O 85% | −0.14 | 0.44 | −0.95 | −0.22 |
| 30 | 7.09 | W 47% | 1.09 | 0.79 | 0.89 | 0.93 |
| 31 | 7.15 | O 75% | 0.28 | 0.05 | −0.40 | −0.02 |
| 32 | 7.27 | O 83% | −0.22 | 0.07 | −0.64 | −0.27 |
| 33 | 7.37 | O 50% | 0.93 | 0.98 | 0.96 | 0.96 |
| 34 | 7.61 | O 86% | 0.49 | 0.46 | 0.32 | 0.42 |
| 35 | 7.65 | O 72% | 0.80 | 0.51 | 0.03 | 0.45 |
| 36 | 7.74 | O 72% | 0.76 | 0.04 | 0.00 | 0.27 |
| 37 | 7.88 | O 83% | −0.28 | 0.69 | −0.30 | 0.04 |
| 38 | 7.91 | O 64% | 1.14 | 0.66 | 1.06 | 0.95 |
| 39 | 8.11 | O 77% | 0.32 | 0.09 | 0.19 | 0.20 |
| 40 | 8.14 | O 73% | 0.95 | 0.86 | 0.63 | 0.81 |
| 41 | 8.40 | O 76% | 0.68 | 0.20 | 0.29 | 0.39 |
| 42 | 8.51 | O 73% | 0.78 | 0.26 | 0.27 | 0.44 |
| 43 | 8.62 | O 62% | 0.49 | 0.80 | 0.33 | 0.54 |
| 44 | 8.80 | O 66% | 0.44 | 0.49 | 0.27 | 0.40 |
| 45 | 9.04 | O 78% | 0.49 | 0.36 | 0.20 | 0.35 |
| 46 | 9.50 | O 59% | 0.37 | 0.81 | 0.38 | 0.52 |
| 47 | 9.60 | O 65% | 0.54 | 0.38 | 0.33 | 0.42 |
| 48 | 9.83 | O 72% | 0.40 | 0.56 | 0.25 | 0.40 |
| 49 | 10.10 | O 76% | 0.32 | 0.74 | 0.50 | 0.52 |
| 50 | 10.31 | O 76% | 0.21 | 0.82 | 0.37 | 0.47 |
| 51 | 10.42 | O 83% | 0.68 | 0.72 | 0.45 | 0.62 |
| 52 | 10.50 | O 84% | 0.24 | 0.31 | 0.36 | 0.30 |
| 53 | 10.73 | O 82% | 1.26 | 1.07 | 0.66 | 1.00 |
| 54 | 11.02 | O 90% | 0.60 | 0.48 | 0.21 | 0.43 |
| 55 | 11.28 | O 70% | 1.03 | 0.68 | 0.37 | 0.69 |
| 56 | 11.30 | O 56% | 1.04 | 1.38 | 0.67 | 1.03 |
| 57 | 11.49 | O 83% | 0.60 | 0.75 | 0.31 | 0.55 |
| 58 | 11.52 | O 80% | 0.60 | 0.43 | 0.36 | 0.47 |
| 59 | 11.63 | O 77% | 0.97 | 1.23 | 0.75 | 0.98 |
| 60 | 11.91 | O 80% | 1.17 | 1.24 | 0.79 | 1.07 |
| 61 | 12.27 | O 82% | 0.53 | 1.34 | 0.10 | 0.66 |
| 62 | 12.46 | O 80% | 1.20 | 0.94 | 0.79 | 0.98 |
| 63 | 12.67 | O 83% | 1.04 | 1.00 | 0.51 | 0.85 |
| 64 | 12.91 | O 94% | 0.91 | 1.51 | 0.70 | 1.04 |
| 65 | 12.97 | O 71% | 1.37 | 0.80 | 0.88 | 1.02 |
| 66 | 13.11 | O 84% | 1.01 | 1.11 | 0.86 | 1.00 |
| 67 | 13.43 | O 71% | 1.75 | 0.98 | 0.90 | 1.21 |
| 68 | 13.56 | O 79% | 1.25 | 1.26 | 0.76 | 1.09 |
| 69 | 13.63 | O 75% | 0.76 | 1.43 | 0.29 | 0.83 |
| 70 | 13.88 | O 80% | 1.33 | 0.90 | 0.78 | 1.00 |
| 71 | 14.19 | O 72% | 0.93 | 1.08 | 0.44 | 0.82 |
| 72 | 14.41 | O 79% | 0.57 | 1.10 | 0.04 | 0.57 |
| 73 | 14.58 | O 72% | 2.12 | 0.69 | 0.88 | 1.23 |
| 74 | 14.76 | O 75% | 1.43 | 0.88 | 0.72 | 1.01 |
| 75 | 14.78 | O 82% | 1.69 | 0.95 | 0.98 | 1.21 |
| 76 | 15.00 | O 78% | 0.95 | 1.22 | 0.67 | 0.95 |
| 77 | 15.23 | O 75% | 0.88 | 1.60 | 0.82 | 1.10 |
| 78 | 15.47 | O 93% | 0.87 | 0.66 | 0.62 | 0.72 |
| 79 | 15.69 | O 77% | 1.13 | 1.47 | 0.96 | 1.19 |
| 80 | 15.74 | O 76% | 1.42 | 1.09 | 0.45 | 0.99 |
| 81 | 15.91 | O 84% | 1.08 | 0.86 | 0.78 | 0.91 |
| 82 | 16.05 | O 76% | 1.45 | 1.00 | 0.72 | 1.06 |
| 83 | 16.33 | O 85% | 0.79 | 1.46 | 0.76 | 1.00 |
| 84 | 16.55 | O 93% | 1.33 | 1.03 | 0.61 | 0.99 |
| 85 | 16.92 | O 88% | 1.12 | 0.83 | 0.74 | 0.90 |
| 86 | 17.14 | O 81% | 0.86 | 1.58 | 0.58 | 1.01 |
| 87 | 17.38 | O 85% | 1.20 | 1.15 | 0.62 | 0.99 |
| 88 | 17.89 | O 92% | 0.97 | 1.17 | 0.51 | 0.88 |
| 89 | 18.17 | O 78% | 1.42 | 0.47 | 0.68 | 0.85 |
| 90 | 18.67 | O 82% | 1.12 | 1.45 | 0.87 | 1.15 |
| 91 | 18.92 | O 82% | 1.40 | 0.83 | 0.88 | 1.04 |
| 92 | 19.13 | O 76% | 1.18 | 0.77 | 0.70 | 0.88 |
| 93 | 19.36 | O 93% | 0.74 | 0.60 | 0.55 | 0.63 |
| 94 | 19.93 | O 92% | 1.80 | 0.84 | 1.32 | 1.32 |
| 95 | 20.01 | O 87% | 1.06 | 0.65 | 0.76 | 0.82 |
| 96 | 20.40 | O 95% | 1.02 | 0.77 | 0.71 | 0.83 |
| 97 | 20.90 | O 88% | 1.23 | 1.00 | 0.84 | 1.02 |
| 98 | 21.43 | O 90% | 1.05 | 0.79 | 0.79 | 0.88 |
| 99 | 22.41 | O 93% | 0.61 | 0.39 | 0.68 | 0.56 |
| 100 | 22.43 | O 94% | 1.09 | 0.82 | 0.80 | 0.90 |
| 101 | 23.63 | O 95% | 0.99 | 0.71 | 0.88 | 0.86 |
| 102 | 23.92 | O 93% | 1.03 | 0.72 | 0.84 | 0.86 |
| 103 | 24.10 | O 95% | 1.15 | 0.59 | 0.81 | 0.85 |
| 104 | 24.58 | O 94% | 0.83 | 0.76 | 0.70 | 0.76 |
| 105 | 24.92 | O 93% | 0.83 | 0.60 | 0.65 | 0.69 |
| 106 | 25.74 | O 96% | 0.79 | 0.70 | 0.61 | 0.70 |
| 107 | 26.68 | O 93% | 0.67 | 0.40 | 0.76 | 0.61 |
| 108 | 27.84 | O 95% | 0.70 | 0.43 | 0.82 | 0.65 |
| 109 | 27.91 | O 93% | 0.62 | 0.45 | 0.70 | 0.59 |
| 110 | 28.52 | O 95% | 0.68 | 0.35 | 0.80 | 0.61 |
| 111 | 28.85 | O 95% | 0.58 | 0.40 | 0.68 | 0.55 |
| 112 | 29.40 | O 96% | 0.41 | 0.52 | 0.63 | 0.52 |
| 113 | 29.71 | O 94% | 0.73 | 0.72 | 1.03 | 0.83 |
| 114 | 30.29 | O 94% | 0.81 | 0.74 | 1.14 | 0.90 |

Over the whole mesh, with the branches numbered by frequency at each wave vector:

| Branch | Range (THz) | Mean γ | Its standard deviation | Heat capacity at 300 K (k) | Mostly |
| --- | --- | --- | --- | --- | --- |
| 1 | 0.23 to 2.07 | 0.39 | 0.63 | 0.995 | W 65% |
| 2 | 0.41 to 2.23 | 0.58 | 0.43 | 0.993 | W 65% |
| 3 | 0.61 to 2.44 | 0.77 | 0.50 | 0.991 | W 62% |
| 4 | 1.96 to 2.51 | 0.67 | 0.38 | 0.989 | W 64% |
| 5 | 2.23 to 2.63 | 0.62 | 0.36 | 0.987 | W 67% |
| 6 | 2.49 to 2.83 | 0.89 | 0.27 | 0.985 | W 69% |
| 7 | 2.72 to 2.96 | 0.76 | 0.30 | 0.983 | W 71% |
| 8 | 2.84 to 3.12 | 0.99 | 0.28 | 0.981 | W 70% |
| 9 | 2.95 to 3.28 | 1.00 | 0.29 | 0.979 | W 70% |
| 10 | 3.11 to 3.49 | 1.03 | 0.26 | 0.977 | W 59% |
| 11 | 3.31 to 3.68 | 1.05 | 0.21 | 0.974 | W 67% |
| 12 | 3.53 to 3.79 | 0.98 | 0.12 | 0.972 | W 69% |
| 13 | 3.81 to 4.24 | 1.05 | 0.16 | 0.966 | W 63% |
| 14 | 4.02 to 4.50 | 1.07 | 0.23 | 0.962 | W 61% |
| 15 | 4.28 to 4.62 | 1.31 | 0.38 | 0.958 | W 56% |
| 16 | 4.51 to 4.81 | 1.43 | 0.41 | 0.955 | W 55% |
| 17 | 4.69 to 5.07 | 1.38 | 0.31 | 0.951 | W 49% |
| 18 | 4.88 to 5.31 | 1.19 | 0.32 | 0.947 | W 47% |
| 19 | 5.14 to 5.44 | 0.99 | 0.24 | 0.942 | O 41% |
| 20 | 5.32 to 5.71 | 0.88 | 0.26 | 0.938 | O 45% |
| 21 | 5.50 to 5.81 | 0.83 | 0.22 | 0.934 | O 48% |
| 22 | 5.73 to 5.99 | 0.58 | 0.29 | 0.930 | O 58% |
| 23 | 5.88 to 6.16 | 0.59 | 0.24 | 0.926 | O 61% |
| 24 | 6.05 to 6.28 | 0.81 | 0.33 | 0.923 | O 56% |
| 25 | 6.17 to 6.45 | 0.82 | 0.28 | 0.919 | O 54% |
| 26 | 6.34 to 6.66 | 0.72 | 0.23 | 0.914 | O 58% |
| 27 | 6.53 to 6.82 | 0.58 | 0.24 | 0.910 | O 57% |
| 28 | 6.66 to 6.94 | 0.55 | 0.27 | 0.906 | O 59% |
| 29 | 6.84 to 7.05 | 0.54 | 0.30 | 0.903 | O 58% |
| 30 | 6.95 to 7.16 | 0.48 | 0.28 | 0.900 | O 61% |
| 31 | 7.09 to 7.28 | 0.34 | 0.23 | 0.897 | O 67% |
| 32 | 7.15 to 7.39 | 0.37 | 0.21 | 0.894 | O 70% |
| 33 | 7.27 to 7.56 | 0.41 | 0.26 | 0.891 | O 70% |
| 34 | 7.37 to 7.63 | 0.48 | 0.25 | 0.888 | O 67% |
| 35 | 7.50 to 7.75 | 0.42 | 0.19 | 0.884 | O 69% |
| 36 | 7.64 to 7.87 | 0.46 | 0.18 | 0.881 | O 70% |
| 37 | 7.77 to 7.99 | 0.39 | 0.15 | 0.877 | O 72% |
| 38 | 7.87 to 8.16 | 0.47 | 0.18 | 0.873 | O 72% |
| 39 | 8.01 to 8.29 | 0.41 | 0.17 | 0.869 | O 73% |
| 40 | 8.17 to 8.38 | 0.43 | 0.13 | 0.865 | O 73% |
| 41 | 8.34 to 8.51 | 0.49 | 0.17 | 0.862 | O 68% |
| 42 | 8.43 to 8.68 | 0.64 | 0.20 | 0.857 | O 66% |
| 43 | 8.56 to 8.87 | 0.55 | 0.20 | 0.853 | O 69% |
| 44 | 8.76 to 9.03 | 0.45 | 0.15 | 0.847 | O 73% |
| 45 | 8.98 to 9.29 | 0.42 | 0.10 | 0.840 | O 68% |
| 46 | 9.18 to 9.51 | 0.33 | 0.08 | 0.832 | O 73% |
| 47 | 9.45 to 9.72 | 0.37 | 0.08 | 0.824 | O 73% |
| 48 | 9.67 to 9.88 | 0.31 | 0.15 | 0.819 | O 78% |
| 49 | 9.90 to 10.09 | 0.44 | 0.09 | 0.812 | O 79% |
| 50 | 10.00 to 10.33 | 0.45 | 0.11 | 0.806 | O 79% |
| 51 | 10.26 to 10.57 | 0.45 | 0.11 | 0.797 | O 79% |
| 52 | 10.44 to 10.70 | 0.52 | 0.11 | 0.792 | O 78% |
| 53 | 10.67 to 10.93 | 0.71 | 0.22 | 0.785 | O 71% |
| 54 | 10.84 to 11.10 | 0.71 | 0.14 | 0.778 | O 77% |
| 55 | 11.04 to 11.28 | 0.77 | 0.12 | 0.771 | O 77% |
| 56 | 11.23 to 11.50 | 0.80 | 0.18 | 0.765 | O 77% |
| 57 | 11.40 to 11.70 | 0.67 | 0.16 | 0.758 | O 77% |
| 58 | 11.53 to 11.85 | 0.73 | 0.15 | 0.753 | O 77% |
| 59 | 11.67 to 12.00 | 0.91 | 0.11 | 0.747 | O 74% |
| 60 | 11.91 to 12.20 | 0.85 | 0.15 | 0.740 | O 81% |
| 61 | 12.08 to 12.44 | 0.84 | 0.11 | 0.733 | O 81% |
| 62 | 12.25 to 12.62 | 0.85 | 0.10 | 0.727 | O 82% |
| 63 | 12.47 to 12.77 | 0.94 | 0.14 | 0.720 | O 82% |
| 64 | 12.68 to 13.00 | 0.93 | 0.09 | 0.712 | O 79% |
| 65 | 12.78 to 13.22 | 0.95 | 0.13 | 0.704 | O 81% |
| 66 | 13.05 to 13.47 | 0.99 | 0.14 | 0.697 | O 82% |
| 67 | 13.24 to 13.76 | 1.02 | 0.14 | 0.688 | O 80% |
| 68 | 13.52 to 13.92 | 0.96 | 0.11 | 0.680 | O 79% |
| 69 | 13.72 to 14.12 | 0.94 | 0.13 | 0.671 | O 78% |
| 70 | 13.89 to 14.25 | 0.94 | 0.12 | 0.665 | O 79% |
| 71 | 14.13 to 14.40 | 0.96 | 0.15 | 0.659 | O 77% |
| 72 | 14.33 to 14.65 | 0.96 | 0.14 | 0.651 | O 78% |
| 73 | 14.51 to 14.83 | 1.01 | 0.12 | 0.644 | O 75% |
| 74 | 14.67 to 14.96 | 0.97 | 0.16 | 0.638 | O 80% |
| 75 | 14.88 to 15.16 | 1.05 | 0.13 | 0.631 | O 76% |
| 76 | 15.00 to 15.35 | 1.04 | 0.12 | 0.625 | O 79% |
| 77 | 15.21 to 15.51 | 0.97 | 0.12 | 0.620 | O 80% |
| 78 | 15.39 to 15.71 | 0.95 | 0.14 | 0.613 | O 81% |
| 79 | 15.54 to 15.80 | 0.95 | 0.10 | 0.607 | O 77% |
| 80 | 15.65 to 16.02 | 1.00 | 0.12 | 0.601 | O 80% |
| 81 | 15.91 to 16.28 | 0.97 | 0.06 | 0.593 | O 79% |
| 82 | 16.07 to 16.37 | 0.94 | 0.10 | 0.586 | O 85% |
| 83 | 16.31 to 16.62 | 1.01 | 0.07 | 0.578 | O 84% |
| 84 | 16.55 to 16.87 | 0.93 | 0.13 | 0.569 | O 87% |
| 85 | 16.80 to 17.12 | 1.00 | 0.08 | 0.559 | O 84% |
| 86 | 17.02 to 17.44 | 1.00 | 0.08 | 0.550 | O 86% |
| 87 | 17.31 to 17.70 | 0.94 | 0.07 | 0.541 | O 82% |
| 88 | 17.71 to 18.12 | 0.92 | 0.07 | 0.528 | O 84% |
| 89 | 17.83 to 18.52 | 0.99 | 0.09 | 0.519 | O 75% |
| 90 | 18.45 to 18.89 | 0.97 | 0.08 | 0.498 | O 81% |
| 91 | 18.83 to 19.19 | 0.87 | 0.08 | 0.487 | O 82% |
| 92 | 19.13 to 19.39 | 0.79 | 0.14 | 0.478 | O 90% |
| 93 | 19.31 to 19.83 | 0.93 | 0.10 | 0.470 | O 89% |
| 94 | 19.68 to 20.16 | 0.96 | 0.12 | 0.456 | O 91% |
| 95 | 20.02 to 20.47 | 1.04 | 0.12 | 0.443 | O 93% |
| 96 | 20.36 to 20.78 | 1.01 | 0.12 | 0.434 | O 93% |
| 97 | 20.81 to 21.54 | 0.86 | 0.08 | 0.415 | O 90% |
| 98 | 21.39 to 21.80 | 0.88 | 0.04 | 0.405 | O 92% |
| 99 | 22.25 to 22.53 | 0.81 | 0.12 | 0.378 | O 94% |
| 100 | 22.50 to 23.45 | 0.77 | 0.08 | 0.361 | O 93% |
| 101 | 23.35 to 23.99 | 0.83 | 0.03 | 0.341 | O 93% |
| 102 | 23.86 to 24.36 | 0.84 | 0.08 | 0.328 | O 93% |
| 103 | 24.09 to 24.71 | 0.83 | 0.05 | 0.319 | O 93% |
| 104 | 24.55 to 25.05 | 0.75 | 0.05 | 0.310 | O 94% |
| 105 | 24.97 to 25.62 | 0.70 | 0.06 | 0.296 | O 95% |
| 106 | 25.73 to 26.71 | 0.69 | 0.06 | 0.273 | O 93% |
| 107 | 26.67 to 27.12 | 0.63 | 0.05 | 0.258 | O 92% |
| 108 | 27.66 to 27.93 | 0.56 | 0.05 | 0.238 | O 93% |
| 109 | 27.83 to 28.37 | 0.63 | 0.05 | 0.231 | O 95% |
| 110 | 28.43 to 28.74 | 0.55 | 0.03 | 0.220 | O 95% |
| 111 | 28.83 to 29.28 | 0.62 | 0.03 | 0.212 | O 95% |
| 112 | 29.24 to 29.61 | 0.52 | 0.04 | 0.204 | O 95% |
| 113 | 29.61 to 30.13 | 0.81 | 0.02 | 0.195 | O 94% |
| 114 | 30.20 to 30.86 | 0.91 | 0.02 | 0.185 | O 94% |

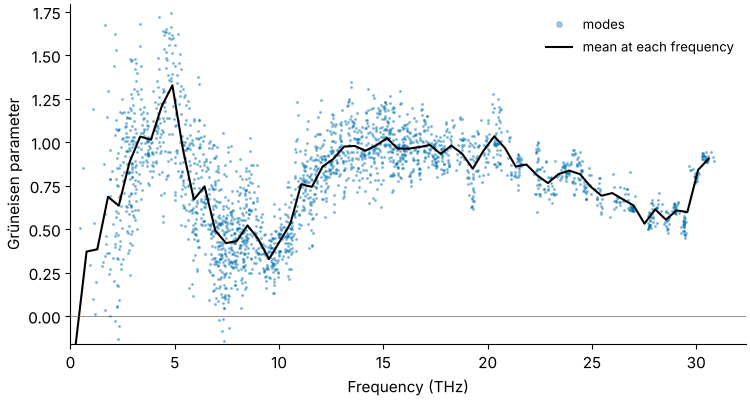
The volume Grüneisen parameters of 2,500 modes of S4 picked at random from the mesh, of which 29 lie outside the plot. A positive one softens as the crystal swells. Modes with a negative one hold 0.9% of the heat capacity at 300 K.

#### Expansion to first order

Warming at a fixed cell builds up a thermal pressure, positive in compression, whose slope with temperature is Σ c·γᵢ/V over the modes, where c is a mode's heat capacity. Letting the cell yield turns that into α = S·Σ c·γ/V. At 300 K, Cv = 2.1104 k per atom and V = 11.644 Å³ per atom, so Cv/V = 2.5024 MPa/K.

| Direction | γ, weighted by heat capacity | Thermal pressure's slope (MPa/K) | α (10⁻⁶/K) |
| --- | --- | --- | --- |
| xx | 0.830 | 2.076 | 5.41 |
| yy | 0.894 | 2.237 | 7.61 |
| zz | 0.587 | 1.469 | 0.77 |
| yz | −0.165 | −0.413 | −7.24 |
| xz | 0.198 | 0.495 | 12.72 |
| xy | −0.037 | −0.094 | 1.82 |

The first three add up to a volume coefficient of 13.8×10⁻⁶/K, and the shears are engineering strains. The tensor's principal values are −4.7, 7.8, 10.7×10⁻⁶/K. Zero-point motion alone swells the static cell by 0.64% in volume. The heat capacity at constant pressure adds T·V·α·C·α, which is 0.0097 k per atom at 300 K.

| T (K) | γ = αBV/Cv | α along a (10⁻⁶/K) | along b | along c | α volume | Volume over the static one (%) | Cp (J/(K mol of atoms)) |
| --- | --- | --- | --- | --- | --- | --- | --- |
| 30 | 0.568 | 0.26 | 0.80 | 0.14 | 0.53 | 0.645 | 0.834 |
| 40 | 0.651 | 0.48 | 1.28 | 0.38 | 1.10 | 0.646 | 1.503 |
| 50 | 0.687 | 0.70 | 1.73 | 0.66 | 1.74 | 0.647 | 2.247 |
| 75 | 0.690 | 1.23 | 2.70 | 1.24 | 3.33 | 0.654 | 4.289 |
| 100 | 0.673 | 1.77 | 3.55 | 1.57 | 4.84 | 0.664 | 6.386 |
| 125 | 0.667 | 2.34 | 4.33 | 1.76 | 6.30 | 0.678 | 8.387 |
| 150 | 0.669 | 2.91 | 5.05 | 1.89 | 7.70 | 0.695 | 10.227 |
| 200 | 0.680 | 3.94 | 6.27 | 2.12 | 10.20 | 0.740 | 13.348 |
| 250 | 0.691 | 4.78 | 7.19 | 2.35 | 12.22 | 0.797 | 15.772 |
| 300 | 0.698 | 5.42 | 7.86 | 2.55 | 13.79 | 0.862 | 17.628 |
| 350 | 0.703 | 5.90 | 8.35 | 2.73 | 14.99 | 0.934 | 19.048 |
| 400 | 0.706 | 6.27 | 8.72 | 2.88 | 15.91 | 1.011 | 20.142 |
| 450 | 0.709 | 6.55 | 8.99 | 3.01 | 16.63 | 1.093 | 20.994 |
| 500 | 0.710 | 6.77 | 9.20 | 3.11 | 17.18 | 1.177 | 21.667 |
| 600 | 0.713 | 7.07 | 9.50 | 3.26 | 17.98 | 1.353 | 22.644 |
| 700 | 0.714 | 7.27 | 9.68 | 3.37 | 18.51 | 1.536 | 23.305 |
| 800 | 0.715 | 7.41 | 9.81 | 3.44 | 18.87 | 1.723 | 23.775 |
| 900 | 0.716 | 7.51 | 9.90 | 3.50 | 19.12 | 1.913 | 24.124 |
| 1000 | 0.716 | 7.58 | 9.97 | 3.54 | 19.31 | 2.105 | 24.394 |

Under 30 K the mesh is too coarse for the few modes that count.

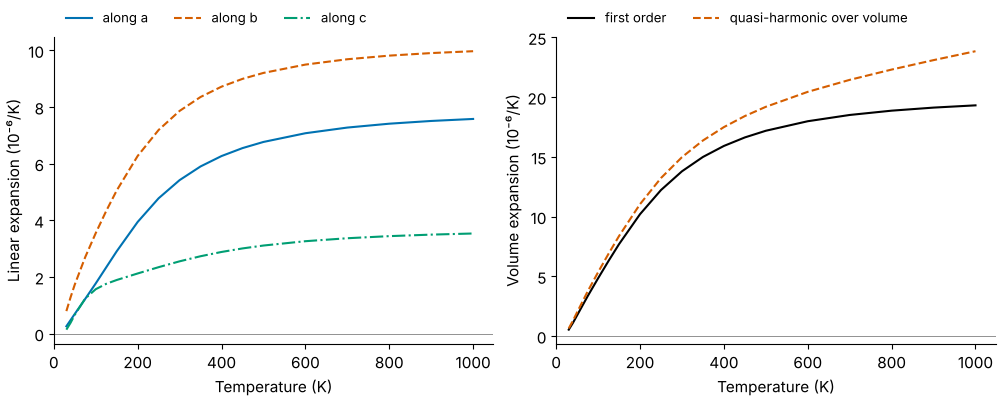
The coefficients of thermal expansion of S4, along the conventional cell's axes to first order (left) and of its volume (right). The quasi-harmonic curve ends where its least free energy leaves the volumes in the fit, or at 1,000 K.

#### The quasi-harmonic approximation over volume

At each of these volumes the cell's shape and the atoms were relaxed in the static potential, and the phonons were calculated again. Energies are in meV per atom, the static one being measured from the static minimum.

| Change (%) | Volume (Å³/atom) | Static energy | Static pressure (GPa) | Lowest mode (THz) | Mean (THz) | Phonons' free energy at 0 K | 300 K | 600 K | 900 K | In the fit |
| --- | --- | --- | --- | --- | --- | --- | --- | --- | --- | --- |
| −3.5 | 11.236 | 6.06 | 4.929 | 0.24 | 13.123 | 81.41 | 58.89 | −15.50 | −125.29 | yes |
| −2.0 | 11.411 | 1.92 | 2.694 | 0.22 | 12.970 | 80.46 | 57.69 | −17.32 | −127.85 | yes |
| −1.0 | 11.527 | 0.47 | 1.307 | 0.23 | 12.871 | 79.85 | 56.89 | −18.56 | −129.58 | yes |
| 0.0 | 11.644 | 0.00 | 0.000 | 0.23 | 12.774 | 79.24 | 56.10 | −19.81 | −131.35 | yes |
| 1.0 | 11.760 | 0.45 | −1.228 | 0.24 | 12.680 | 78.66 | 55.31 | −21.05 | −133.10 | yes |
| 2.0 | 11.877 | 1.77 | −2.381 | 0.23 | 12.589 | 78.09 | 54.53 | −22.28 | −134.85 | yes |
| 3.5 | 12.051 | 5.25 | −3.976 | 0.22 | 12.455 | 77.27 | 53.36 | −24.18 | −137.56 | yes |
| 5.0 | 12.226 | 10.38 | −5.414 | 0.22 | 12.327 | 76.47 | 52.17 | −26.12 | −140.34 | yes |
| 7.0 | 12.459 | 19.49 | −7.069 | 0.21 | 12.165 | 75.47 | 50.56 | −28.84 | −144.26 | yes |
| 9.5 | 12.750 | 31.97 | −5.292 | 0.27i | 12.388 | 76.85 | 51.61 | −27.66 | −142.76 | no |

Modes that are imaginary or under 0.1 THz are left out of the sums, and take their entropy with them. So the fit uses the longest run of volumes round the static one in which a real lowest mode keeps a third of its frequency, the share that is left out changes by under 0.05%, the cell relaxed, and the results lie on smooth curves.

The static energy is fitted by a third-order Birch–Murnaghan curve, which gives the calculated pressures within 0.05 GPa, and the phonons' free energy by a parabola, which misses it at 300 K by at most 0.017 meV per atom. Their sum F is least at the equilibrium volume. There B = V·∂²F/∂V², α = (∂s/∂V)/B with s the entropy, and Cp = Cv + T·V·B·α².

| T (K) | Volume (Å³/atom) | B (GPa) | α volume (10⁻⁶/K) | The same to first order | Cp (J/(K mol of atoms)) |
| --- | --- | --- | --- | --- | --- |
| 0 | 11.7187 | 124.1 | 0.0 | 0.0 | 0.000 |
| 50 | 11.7190 | 124.0 | 2.0 | 1.7 | 2.263 |
| 75 | 11.7199 | 123.8 | 3.7 | 3.3 | 4.312 |
| 100 | 11.7212 | 123.6 | 5.3 | 4.8 | 6.415 |
| 125 | 11.7230 | 123.3 | 6.9 | 6.3 | 8.423 |
| 150 | 11.7251 | 123.0 | 8.4 | 7.7 | 10.268 |
| 200 | 11.7309 | 122.2 | 11.0 | 10.2 | 13.393 |
| 250 | 11.7380 | 121.4 | 13.2 | 12.2 | 15.817 |
| 300 | 11.7462 | 120.5 | 15.0 | 13.8 | 17.668 |
| 350 | 11.7557 | 119.6 | 16.4 | 15.0 | 19.082 |
| 400 | 11.7655 | 118.7 | 17.5 | 15.9 | 20.170 |
| 450 | 11.7762 | 117.8 | 18.4 | 16.6 | 21.017 |
| 500 | 11.7872 | 116.9 | 19.2 | 17.2 | 21.686 |
| 600 | 11.8107 | 114.9 | 20.4 | 18.0 | 22.656 |
| 700 | 11.8355 | 113.0 | 21.4 | 18.5 | 23.314 |
| 800 | 11.8612 | 111.1 | 22.3 | 18.9 | 23.784 |
| 900 | 11.8884 | 109.1 | 23.1 | 19.1 | 24.138 |
| 1000 | 11.9162 | 107.1 | 23.8 | 19.3 | 24.416 |

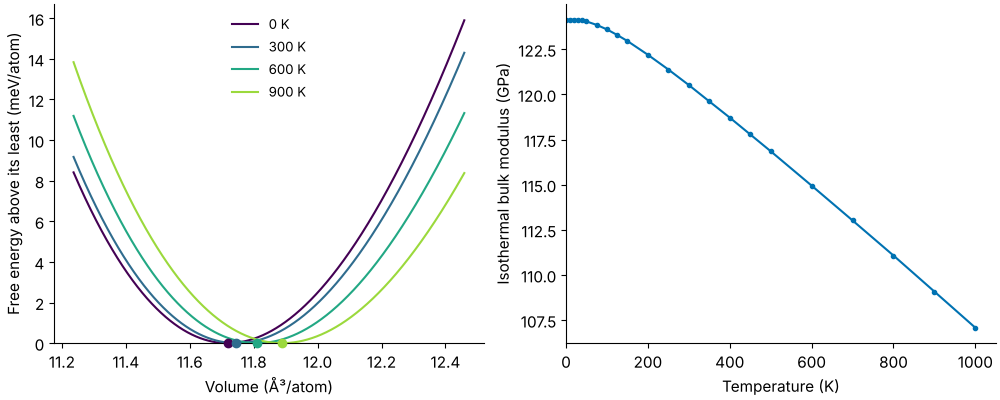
The fitted quasi-harmonic free energy of S4 against volume, each curve measured from its own lowest value, with a dot on each minimum that lies inside the range (left). The bulk modulus is the curvature at the minimum (right).

#### Error bars

The first-order calculation was repeated with a supercell of 1634 atoms, a mesh of 6×6×4 and strains of ±1.0%. Its lowest mode is 0.57 THz. At 300 K the two runs give the following.

| Run | α along a (10⁻⁶/K) | along b | along c | α volume | γ = αBV/Cv | Static B (GPa) | Cp (J/(K mol of atoms)) | Entropy (J/(K mol of atoms)) |
| --- | --- | --- | --- | --- | --- | --- | --- | --- |
| Main | 5.42 | 7.86 | 2.55 | 13.79 | 0.70 | 126.63 | 17.63 | 16.85 |
| Repeated | 5.38 | 7.86 | 2.50 | 13.84 | 0.70 | 126.64 | 17.63 | 16.85 |

The fit over volume was repeated without an outer volume.

| Fit | B (GPa) | α volume (10⁻⁶/K) |
| --- | --- | --- |
| All volumes | 120.51 | 14.97 |
| Without the smallest | 120.75 | 14.82 |
| Without the largest | 121.03 | 14.83 |

| Value | Source | Arithmetic | Change |
| --- | --- | --- | --- |
| Volume expansion, first order (10⁻⁶/K) | supercell, mesh and strain | 13.84 − 13.79 | 0.05 |
| Volume expansion, first order (10⁻⁶/K) | the two theories | 14.97 − 13.79 | 1.18 |
| Volume expansion, quasi-harmonic over volume (10⁻⁶/K) | the two theories | 13.79 − 14.97 | −1.18 |
| Volume expansion, quasi-harmonic over volume (10⁻⁶/K) | the fit's range | 14.82 − 14.97 | −0.15 |
| Grüneisen parameter, αBV/Cv | supercell, mesh and strain | 0.70 − 0.70 | 0.00 |
| Grüneisen parameter, αBV/Cv | the two theories | 1.18 × 0.0506, which is BV/Cv in 10⁶ K | 0.06 |
| Cp (J/(K mol of atoms)) | supercell, mesh and strain | 17.63 − 17.63 | 0.00 |
| Cp (J/(K mol of atoms)) | the expansion's bar | 2 × 1.18/23.15 × 0.08, which is Cp − Cv; 23.15 is the sum of the principal expansions without their signs | 0.01 |
| Vibrational entropy (J/(K mol of atoms)) | supercell, mesh and strain | 16.85 − 16.85 | 0.00 |
| Static bulk modulus (GPa) | supercell, mesh and strain | 126.64 − 126.63 | 0.01 |
| Bulk modulus, quasi-harmonic over volume (GPa) | the fit's range | 121.03 − 120.51 | 0.52 |

A value's bar is the root of the sum of the squares of its changes, and at least one in the last place that is printed.

### The polymorph's values

| At 300 K | Value | Error bar | The bar covers |
| --- | --- | --- | --- |
| Volume expansion, first order (10⁻⁶/K) | 13.8 | ±1.2 | supercell, mesh and strain; the two theories |
| Volume expansion, quasi-harmonic over volume (10⁻⁶/K) | 15.0 | ±1.2 | the two theories; the fit's range |
| Grüneisen parameter, αBV/Cv | 0.70 | ±0.06 | supercell, mesh and strain; the two theories |
| Cp (J/(K mol of atoms)) | 17.63 | ±0.01 | supercell, mesh and strain; the expansion's bar |
| Vibrational entropy (J/(K mol of atoms)) | 16.85 | ±0.01 | supercell, mesh and strain |
| Static bulk modulus (GPa) | 126.6 | ±0.1 | supercell, mesh and strain |
| Bulk modulus, quasi-harmonic over volume (GPa) | 120.5 | ±0.5 | the fit's range |
| Cp (J/(g K)) | 0.381 | ±0.001 | supercell, mesh and strain; the expansion's bar |
| Debye temperature of the hot limit, from the mean square frequency (K) | 917 | not calculated | nothing |

The linear expansion of S4 at 300 K, to first order and in 10⁻⁶/K, is:

| Run | Along a | Along b | Along c | Least principal value | Middle | Greatest |
| --- | --- | --- | --- | --- | --- | --- |
| Main | 5.4 | 7.9 | 2.6 | −4.7 | 7.8 | 10.7 |
| Repeated with other settings | 5.4 | 7.9 | 2.5 | −4.3 | 7.8 | 10.4 |

As a test, six supercells were drawn from the harmonic phonons' own distribution of displacements, with zero-point motion. This is the rms force that the harmonic constants miss in them, as a share of the whole, at the first of 100, 300 and 600 K where it passes 40%. The test's supercell is smaller than the phonons', and has harmonic constants of its own. A large share need not shift an element's mean frequency much.

| T (K) | All atoms of S4 | O | Al | Zn | W |
| --- | --- | --- | --- | --- | --- |
| 600 | 32% | 30% | 38% | 45% | 32% |

No bar covers anharmonicity beyond the quasi-harmonic level or the functional's error. For Zn in S4 45% of the rms force isn't harmonic at 600 K, so that element's motion is rough from there. No separate long-range electric term is added to the phonons, so the splitting of longitudinal from transverse optical modes is missing at Γ and rough near it. Values above room temperature assume that the phase survives.

## Thermal conductivity of the lattice of polymorph S4

The phonons here are calculated in the learned interatomic potential that was used for the structure search.

Phonons carry heat in two ways. Each mode travels as a particle until it is scattered, which gives κ = Σ c·v·v·τ/V from its heat capacity c, group velocity v and lifetime τ. Where branches lie closer together than their widths, heat also passes between them like a wave. That second part, the coherence, comes from the terms of the Green–Kubo formula that join two different branches at one wave vector, each weighted by a Lorentzian of their difference in frequency with the sum of their widths. It is negligible in simple crystals, but its share grows with temperature, and it can dominate in large or soft cells. Both need the modes' widths, and so the cubic part of the energy.

### Polymorph S4

The structure (38 atoms in the primitive cell) is at rest in the potential, and its harmonic constants come from a supercell of 3534 atoms.

#### How anharmonic it is

Six supercells were drawn at each temperature from the harmonic phonons' own distribution of displacements, with zero-point motion and without modes under 0.3 THz. The measure is the rms of the force that the harmonic constants miss, over the rms of the whole force. The test's supercell is smaller than the phonons', and has harmonic constants of its own. Perturbation theory is taken here to be rough where that passes 0.4.

| T (K) | All atoms | O | Al | Zn | W |
| --- | --- | --- | --- | --- | --- |
| 100 | 0.161 | 0.148 | 0.213 | 0.253 | 0.165 |
| 300 | 0.209 | 0.192 | 0.258 | 0.332 | 0.217 |
| 600 | 0.316 | 0.295 | 0.382 | 0.448 | 0.316 |

#### Third-order force constants

Each atom of the primitive cell was moved by ±0.03 Å along each axis, together with each atom within 5.06 Å of it, in a supercell of 152 atoms. That took 67,320 supercells. From the force F on a third atom, Φ = −[F(+,+) − F(+,−) − F(−,+) + F(−,−)]/(4h²), where h is the step. The constants were kept for the 45,398 ordered sets of three atoms, the first in the primitive cell, that all lie within that range of one another. They should not depend on the order of the three, and averaging over the orders changed them by 0.28%. They should also sum to zero over any one atom, since moving the whole crystal costs nothing. The cut-off breaks that rule slightly, and restoring it changed them by 1.31%.

#### Widths

A mode decays into two others, or merges with one, at a rate given by the golden rule, and its width is that rate over 2π. The sum runs over a mesh of 144 wave vectors, of which 76 are distinct, with tetrahedra for the conservation of energy. Natural isotopes add a width that doesn't depend on temperature. Widths here are full widths in THz, and a lifetime is τ = 1/(2π × width). These are the optical modes at Γ. The rule fails for a mode that is wider than its frequency, and overstates the isotopes' width in a flat branch. No separate long-range electric term is added to the phonons, so the splitting of longitudinal from transverse optical modes is missing at Γ and rough near it.

| Mode | THz | Width at 100 K | 300 K | 600 K | From isotopes | Lifetime at 300 K (ps) |
| --- | --- | --- | --- | --- | --- | --- |
| 4 | 1.95 | 0.0083 | 0.0409 | 0.0905 | 0.0001 | 3.88 |
| 5 | 2.26 | 0.0138 | 0.0684 | 0.1492 | 0.0004 | 2.31 |
| 6 | 2.62 | 0.0137 | 0.0769 | 0.1731 | 0.0001 | 2.07 |
| 7 | 2.85 | 0.0119 | 0.0656 | 0.1469 | 0.0007 | 2.40 |
| 8 | 3.08 | 0.0128 | 0.0658 | 0.1465 | 0.0004 | 2.40 |
| 9 | 3.12 | 0.0094 | 0.0493 | 0.1110 | 0.0011 | 3.16 |
| 10 | 3.26 | 0.0271 | 0.1195 | 0.2526 | 0.0025 | 1.30 |
| 11 | 3.64 | 0.0091 | 0.0511 | 0.1160 | 0.0007 | 3.07 |
| 12 | 3.74 | 0.0123 | 0.0620 | 0.1395 | 0.0007 | 2.54 |
| 13 | 4.24 | 0.0108 | 0.0505 | 0.1098 | 0.0010 | 3.10 |
| 14 | 4.50 | 0.0128 | 0.0609 | 0.1335 | 0.0007 | 2.58 |
| 15 | 4.55 | 0.0125 | 0.0567 | 0.1243 | 0.0008 | 2.77 |
| 16 | 4.68 | 0.0529 | 0.1992 | 0.4168 | 0.0045 | 0.781 |
| 17 | 4.92 | 0.0267 | 0.1132 | 0.2422 | 0.0012 | 1.39 |
| 18 | 5.03 | 0.0309 | 0.1167 | 0.2456 | 0.0019 | 1.34 |
| 19 | 5.11 | 0.0273 | 0.1113 | 0.2375 | 0.0016 | 1.41 |
| 20 | 5.40 | 0.0327 | 0.1251 | 0.2672 | 0.0004 | 1.27 |
| 21 | 5.69 | 0.0280 | 0.1153 | 0.2492 | 0.0009 | 1.37 |
| 22 | 5.85 | 0.0258 | 0.1050 | 0.2259 | 0.0006 | 1.51 |
| 23 | 6.03 | 0.0374 | 0.1559 | 0.3351 | 0.0034 | 0.999 |
| 24 | 6.10 | 0.0574 | 0.2158 | 0.4547 | 0.0005 | 0.736 |
| 25 | 6.23 | 0.0325 | 0.1287 | 0.2753 | 0.0025 | 1.21 |
| 26 | 6.53 | 0.0353 | 0.1498 | 0.3258 | 0.0025 | 1.05 |
| 27 | 6.64 | 0.0449 | 0.1530 | 0.3205 | 0.0034 | 1.02 |
| 28 | 6.80 | 0.0299 | 0.1238 | 0.2681 | 0.0030 | 1.26 |
| 29 | 6.94 | 0.0261 | 0.1145 | 0.2505 | 0.0014 | 1.37 |
| 30 | 7.09 | 0.0462 | 0.1504 | 0.3147 | 0.0016 | 1.05 |
| 31 | 7.15 | 0.0289 | 0.1069 | 0.2287 | 0.0017 | 1.47 |
| 32 | 7.27 | 0.0320 | 0.1222 | 0.2618 | 0.0009 | 1.29 |
| 33 | 7.37 | 0.0587 | 0.1910 | 0.3973 | 0.0087 | 0.797 |
| 34 | 7.61 | 0.0400 | 0.1313 | 0.2750 | 0.0011 | 1.20 |
| 35 | 7.65 | 0.0478 | 0.1694 | 0.3577 | 0.0022 | 0.927 |
| 36 | 7.74 | 0.0341 | 0.1283 | 0.2761 | 0.0012 | 1.23 |
| 37 | 7.88 | 0.0459 | 0.1553 | 0.3271 | 0.0012 | 1.02 |
| 38 | 7.91 | 0.0580 | 0.1806 | 0.3769 | 0.0014 | 0.875 |
| 39 | 8.11 | 0.0330 | 0.1134 | 0.2411 | 0.0020 | 1.38 |
| 40 | 8.14 | 0.0747 | 0.2243 | 0.4615 | 0.0016 | 0.704 |
| 41 | 8.40 | 0.0470 | 0.1496 | 0.3121 | 0.0052 | 1.03 |
| 42 | 8.51 | 0.0430 | 0.1496 | 0.3174 | 0.0014 | 1.05 |
| 43 | 8.62 | 0.0461 | 0.1678 | 0.3569 | 0.0003 | 0.947 |
| 44 | 8.80 | 0.0311 | 0.1312 | 0.2905 | 0.0002 | 1.21 |
| 45 | 9.04 | 0.0458 | 0.1580 | 0.3355 | 0.0002 | 1.01 |
| 46 | 9.50 | 0.0544 | 0.1893 | 0.4019 | 0.0001 | 0.840 |
| 47 | 9.60 | 0.0340 | 0.1225 | 0.2616 | 0.0008 | 1.29 |
| 48 | 9.83 | 0.0550 | 0.1664 | 0.3454 | 0.0009 | 0.951 |
| 49 | 10.10 | 0.0499 | 0.1675 | 0.3548 | 0.0003 | 0.948 |
| 50 | 10.31 | 0.0722 | 0.2207 | 0.4565 | 0.0009 | 0.718 |
| 51 | 10.42 | 0.0512 | 0.1756 | 0.3730 | 0.0022 | 0.895 |
| 52 | 10.50 | 0.0525 | 0.1628 | 0.3389 | 0.0005 | 0.975 |
| 53 | 10.73 | 0.0889 | 0.2809 | 0.5884 | 0.0006 | 0.565 |
| 54 | 11.02 | 0.0551 | 0.1750 | 0.3681 | 0.0018 | 0.900 |
| 55 | 11.28 | 0.0489 | 0.1759 | 0.3802 | 0.0004 | 0.903 |
| 56 | 11.30 | 0.0712 | 0.2629 | 0.5652 | 0.0004 | 0.604 |
| 57 | 11.49 | 0.0559 | 0.1870 | 0.3998 | 0.0010 | 0.847 |
| 58 | 11.52 | 0.0635 | 0.1939 | 0.4056 | 0.0011 | 0.816 |
| 59 | 11.63 | 0.1087 | 0.3262 | 0.6798 | 0.0005 | 0.487 |
| 60 | 11.91 | 0.0821 | 0.2773 | 0.5900 | 0.0008 | 0.572 |
| 61 | 12.27 | 0.0997 | 0.2897 | 0.5996 | 0.0018 | 0.546 |
| 62 | 12.46 | 0.0751 | 0.2411 | 0.5139 | 0.0011 | 0.657 |
| 63 | 12.67 | 0.0932 | 0.2806 | 0.5936 | 0.0009 | 0.565 |
| 64 | 12.91 | 0.0974 | 0.2887 | 0.6135 | 0.0024 | 0.547 |
| 65 | 12.97 | 0.0922 | 0.2952 | 0.6336 | 0.0006 | 0.538 |
| 66 | 13.11 | 0.0940 | 0.2879 | 0.6008 | 0.0019 | 0.549 |
| 67 | 13.43 | 0.1307 | 0.3738 | 0.7784 | 0.0006 | 0.425 |
| 68 | 13.56 | 0.1218 | 0.3449 | 0.7248 | 0.0004 | 0.461 |
| 69 | 13.63 | 0.0864 | 0.2911 | 0.6362 | 0.0007 | 0.545 |
| 70 | 13.88 | 0.1041 | 0.2926 | 0.6050 | 0.0005 | 0.543 |
| 71 | 14.19 | 0.0810 | 0.2283 | 0.4736 | 0.0008 | 0.695 |
| 72 | 14.41 | 0.1266 | 0.3516 | 0.7251 | 0.0011 | 0.451 |
| 73 | 14.58 | 0.1366 | 0.3730 | 0.7635 | 0.0009 | 0.426 |
| 74 | 14.76 | 0.1107 | 0.3296 | 0.7007 | 0.0018 | 0.480 |
| 75 | 14.78 | 0.1898 | 0.4715 | 0.9572 | 0.0012 | 0.337 |
| 76 | 15.00 | 0.1336 | 0.3556 | 0.7254 | 0.0012 | 0.446 |
| 77 | 15.23 | 0.1474 | 0.3862 | 0.8064 | 0.0007 | 0.411 |
| 78 | 15.47 | 0.1128 | 0.2588 | 0.5200 | 0.0033 | 0.607 |
| 79 | 15.69 | 0.1328 | 0.3305 | 0.6733 | 0.0018 | 0.479 |
| 80 | 15.74 | 0.1396 | 0.3631 | 0.7358 | 0.0018 | 0.436 |
| 81 | 15.91 | 0.1783 | 0.4314 | 0.8613 | 0.0016 | 0.368 |
| 82 | 16.05 | 0.1756 | 0.4151 | 0.8262 | 0.0012 | 0.382 |
| 83 | 16.33 | 0.1579 | 0.4182 | 0.8489 | 0.0024 | 0.378 |
| 84 | 16.55 | 0.1354 | 0.3372 | 0.6737 | 0.0016 | 0.470 |
| 85 | 16.92 | 0.1873 | 0.4331 | 0.8511 | 0.0027 | 0.365 |
| 86 | 17.14 | 0.2138 | 0.4855 | 0.9499 | 0.0010 | 0.327 |
| 87 | 17.38 | 0.2074 | 0.4651 | 0.9070 | 0.0010 | 0.341 |
| 88 | 17.89 | 0.2323 | 0.5105 | 0.9889 | 0.0040 | 0.309 |
| 89 | 18.17 | 0.1904 | 0.4383 | 0.8591 | 0.0017 | 0.362 |
| 90 | 18.67 | 0.2568 | 0.5291 | 1.0089 | 0.0016 | 0.300 |
| 91 | 18.92 | 0.2218 | 0.4753 | 0.9177 | 0.0012 | 0.334 |
| 92 | 19.13 | 0.2309 | 0.4674 | 0.8910 | 0.0008 | 0.340 |
| 93 | 19.36 | 0.2874 | 0.5981 | 1.1381 | 0.0028 | 0.265 |
| 94 | 19.93 | 0.2386 | 0.4831 | 0.9202 | 0.0033 | 0.327 |
| 95 | 20.01 | 0.2102 | 0.4162 | 0.7880 | 0.0040 | 0.379 |
| 96 | 20.40 | 0.2611 | 0.5098 | 0.9628 | 0.0027 | 0.311 |
| 97 | 20.90 | 0.2599 | 0.5142 | 0.9700 | 0.0007 | 0.309 |
| 98 | 21.43 | 0.2717 | 0.5131 | 0.9564 | 0.0066 | 0.306 |
| 99 | 22.41 | 0.1774 | 0.3750 | 0.7238 | 0.0220 | 0.401 |
| 100 | 22.43 | 0.2711 | 0.4865 | 0.8931 | 0.0111 | 0.320 |
| 101 | 23.63 | 0.3527 | 0.6010 | 1.0839 | 0.0053 | 0.262 |
| 102 | 23.92 | 0.3423 | 0.5635 | 1.0049 | 0.0019 | 0.282 |
| 103 | 24.10 | 0.4067 | 0.6718 | 1.1970 | 0.0052 | 0.235 |
| 104 | 24.58 | 0.4725 | 0.7595 | 1.3400 | 0.0023 | 0.209 |
| 105 | 24.92 | 0.3230 | 0.5236 | 0.9282 | 0.0021 | 0.303 |
| 106 | 25.74 | 0.3902 | 0.5960 | 1.0309 | 0.0000 | 0.267 |
| 107 | 26.68 | 0.2289 | 0.4028 | 0.7324 | 0.0006 | 0.395 |
| 108 | 27.84 | 0.1998 | 0.3095 | 0.5356 | 0.0263 | 0.474 |
| 109 | 27.91 | 0.2517 | 0.3689 | 0.6258 | 0.0079 | 0.422 |
| 110 | 28.52 | 0.1386 | 0.1983 | 0.3326 | 0.0323 | 0.690 |
| 111 | 28.85 | 0.2856 | 0.4016 | 0.6678 | 0.0007 | 0.396 |
| 112 | 29.40 | 0.3422 | 0.4673 | 0.7668 | 0.0652 | 0.299 |
| 113 | 29.71 | 0.1686 | 0.2310 | 0.3789 | 0.0186 | 0.638 |
| 114 | 30.29 | 0.1176 | 0.1927 | 0.3341 | 0.0378 | 0.691 |

Over the whole mesh at 300 K, with the branches numbered by frequency and the means weighted by heat capacity:

| Branch | Mean THz | Heat capacity (kJ/(m³ K)) | Mean speed (km/s) | Mean width (THz) | Particle conductivity (mW/(m K)) |
| --- | --- | --- | --- | --- | --- |
| 1 | 1.52 | 30.8 | 1.750 | 0.0211 | 489.4 |
| 2 | 1.73 | 30.8 | 1.842 | 0.0251 | 602.3 |
| 3 | 2.07 | 30.7 | 1.300 | 0.0390 | 417.8 |
| 4 | 2.31 | 30.9 | 0.808 | 0.0417 | 41.5 |
| 5 | 2.47 | 30.8 | 0.681 | 0.0462 | 25.4 |
| 6 | 2.69 | 30.7 | 0.538 | 0.0494 | 13.4 |
| 7 | 2.84 | 30.7 | 0.559 | 0.0536 | 12.8 |
| 8 | 2.98 | 30.6 | 0.528 | 0.0574 | 10.8 |
| 9 | 3.12 | 30.6 | 0.505 | 0.0613 | 9.5 |
| 10 | 3.30 | 30.5 | 0.541 | 0.0816 | 9.9 |
| 11 | 3.49 | 30.4 | 0.599 | 0.0632 | 12.4 |
| 12 | 3.68 | 30.3 | 0.411 | 0.0617 | 5.7 |
| 13 | 4.01 | 30.2 | 0.660 | 0.0670 | 13.8 |
| 14 | 4.26 | 30.0 | 0.685 | 0.0712 | 12.6 |
| 15 | 4.48 | 29.9 | 0.456 | 0.0971 | 4.5 |
| 16 | 4.65 | 29.8 | 0.460 | 0.1077 | 4.1 |
| 17 | 4.86 | 29.7 | 0.602 | 0.1260 | 5.7 |
| 18 | 5.07 | 29.5 | 0.550 | 0.1304 | 4.7 |
| 19 | 5.30 | 29.4 | 0.496 | 0.1359 | 3.6 |
| 20 | 5.50 | 29.3 | 0.594 | 0.1264 | 5.5 |
| 21 | 5.68 | 29.1 | 0.557 | 0.1280 | 4.9 |
| 22 | 5.88 | 29.0 | 0.417 | 0.1383 | 2.4 |
| 23 | 6.02 | 28.9 | 0.449 | 0.1471 | 2.7 |
| 24 | 6.16 | 28.8 | 0.395 | 0.1607 | 1.9 |
| 25 | 6.31 | 28.7 | 0.557 | 0.1802 | 3.2 |
| 26 | 6.50 | 28.5 | 0.631 | 0.1535 | 4.9 |
| 27 | 6.68 | 28.4 | 0.453 | 0.1478 | 2.6 |
| 28 | 6.82 | 28.3 | 0.388 | 0.1319 | 2.3 |
| 29 | 6.94 | 28.2 | 0.386 | 0.1394 | 2.0 |
| 30 | 7.06 | 28.1 | 0.379 | 0.1387 | 2.0 |
| 31 | 7.17 | 28.0 | 0.381 | 0.1323 | 2.0 |
| 32 | 7.29 | 27.9 | 0.408 | 0.1332 | 2.3 |
| 33 | 7.39 | 27.8 | 0.430 | 0.1447 | 2.4 |
| 34 | 7.51 | 27.7 | 0.468 | 0.1448 | 2.9 |
| 35 | 7.63 | 27.6 | 0.439 | 0.1397 | 2.6 |
| 36 | 7.76 | 27.5 | 0.385 | 0.1403 | 1.9 |
| 37 | 7.88 | 27.4 | 0.399 | 0.1602 | 1.8 |
| 38 | 8.04 | 27.2 | 0.436 | 0.1776 | 2.0 |
| 39 | 8.17 | 27.1 | 0.403 | 0.1607 | 1.8 |
| 40 | 8.30 | 27.0 | 0.360 | 0.1686 | 1.4 |
| 41 | 8.42 | 26.9 | 0.340 | 0.1674 | 1.2 |
| 42 | 8.56 | 26.8 | 0.389 | 0.1829 | 1.5 |
| 43 | 8.71 | 26.6 | 0.407 | 0.1842 | 1.6 |
| 44 | 8.90 | 26.4 | 0.484 | 0.1609 | 2.5 |
| 45 | 9.13 | 26.2 | 0.447 | 0.1516 | 2.3 |
| 46 | 9.36 | 26.0 | 0.454 | 0.1496 | 2.3 |
| 47 | 9.61 | 25.7 | 0.424 | 0.1604 | 1.9 |
| 48 | 9.77 | 25.6 | 0.348 | 0.1637 | 1.4 |
| 49 | 9.99 | 25.3 | 0.361 | 0.1604 | 1.4 |
| 50 | 10.17 | 25.1 | 0.528 | 0.1716 | 3.0 |
| 51 | 10.42 | 24.9 | 0.491 | 0.1812 | 2.5 |
| 52 | 10.59 | 24.7 | 0.384 | 0.1953 | 1.3 |
| 53 | 10.78 | 24.5 | 0.316 | 0.2222 | 0.8 |
| 54 | 11.00 | 24.3 | 0.448 | 0.2060 | 1.6 |
| 55 | 11.18 | 24.1 | 0.446 | 0.2094 | 1.5 |
| 56 | 11.35 | 23.9 | 0.388 | 0.2245 | 1.1 |
| 57 | 11.54 | 23.7 | 0.468 | 0.2035 | 1.8 |
| 58 | 11.71 | 23.5 | 0.451 | 0.2348 | 1.4 |
| 59 | 11.85 | 23.3 | 0.491 | 0.2636 | 1.5 |
| 60 | 12.06 | 23.1 | 0.556 | 0.2829 | 1.8 |
| 61 | 12.24 | 22.9 | 0.484 | 0.2680 | 1.5 |
| 62 | 12.44 | 22.7 | 0.516 | 0.2802 | 1.5 |
| 63 | 12.60 | 22.5 | 0.480 | 0.3046 | 1.3 |
| 64 | 12.84 | 22.2 | 0.507 | 0.2729 | 1.4 |
| 65 | 13.05 | 22.0 | 0.596 | 0.2879 | 1.9 |
| 66 | 13.25 | 21.7 | 0.636 | 0.3009 | 1.9 |
| 67 | 13.48 | 21.5 | 0.663 | 0.3112 | 2.1 |
| 68 | 13.70 | 21.2 | 0.551 | 0.3072 | 1.4 |
| 69 | 13.95 | 20.9 | 0.601 | 0.3350 | 1.6 |
| 70 | 14.10 | 20.8 | 0.549 | 0.3478 | 1.3 |
| 71 | 14.27 | 20.6 | 0.484 | 0.3631 | 0.9 |
| 72 | 14.49 | 20.3 | 0.488 | 0.3552 | 1.0 |
| 73 | 14.69 | 20.1 | 0.501 | 0.3402 | 1.1 |
| 74 | 14.83 | 19.9 | 0.528 | 0.3467 | 1.1 |
| 75 | 15.03 | 19.7 | 0.467 | 0.3522 | 0.9 |
| 76 | 15.19 | 19.5 | 0.447 | 0.3627 | 0.8 |
| 77 | 15.34 | 19.3 | 0.461 | 0.3450 | 0.8 |
| 78 | 15.53 | 19.1 | 0.441 | 0.3410 | 0.8 |
| 79 | 15.69 | 18.9 | 0.436 | 0.3517 | 0.7 |
| 80 | 15.85 | 18.7 | 0.461 | 0.3668 | 0.7 |
| 81 | 16.06 | 18.5 | 0.431 | 0.3981 | 0.6 |
| 82 | 16.25 | 18.3 | 0.381 | 0.4618 | 0.4 |
| 83 | 16.46 | 18.0 | 0.482 | 0.4416 | 0.7 |
| 84 | 16.72 | 17.7 | 0.449 | 0.3978 | 0.7 |
| 85 | 16.98 | 17.5 | 0.408 | 0.4573 | 0.5 |
| 86 | 17.24 | 17.2 | 0.497 | 0.4287 | 0.7 |
| 87 | 17.50 | 16.9 | 0.461 | 0.4335 | 0.6 |
| 88 | 17.86 | 16.5 | 0.482 | 0.4761 | 0.6 |
| 89 | 18.11 | 16.2 | 0.747 | 0.4630 | 1.3 |
| 90 | 18.69 | 15.5 | 0.670 | 0.4909 | 0.9 |
| 91 | 19.01 | 15.2 | 0.553 | 0.4913 | 0.6 |
| 92 | 19.27 | 14.9 | 0.379 | 0.5569 | 0.3 |
| 93 | 19.51 | 14.7 | 0.698 | 0.5066 | 1.6 |
| 94 | 19.92 | 14.2 | 0.606 | 0.4677 | 0.8 |
| 95 | 20.32 | 13.8 | 0.532 | 0.4764 | 0.6 |
| 96 | 20.58 | 13.6 | 0.537 | 0.5042 | 0.5 |
| 97 | 21.18 | 13.0 | 0.961 | 0.5417 | 1.7 |
| 98 | 21.51 | 12.6 | 0.444 | 0.5509 | 0.5 |
| 99 | 22.39 | 11.8 | 0.416 | 0.5059 | 0.3 |
| 100 | 22.93 | 11.3 | 1.126 | 0.4675 | 2.2 |
| 101 | 23.66 | 10.6 | 0.905 | 0.5581 | 1.1 |
| 102 | 24.11 | 10.2 | 0.764 | 0.5892 | 0.7 |
| 103 | 24.43 | 10.0 | 0.796 | 0.5722 | 0.8 |
| 104 | 24.77 | 9.7 | 0.728 | 0.6717 | 0.6 |
| 105 | 25.32 | 9.2 | 0.900 | 0.6404 | 1.3 |
| 106 | 26.24 | 8.5 | 1.330 | 0.5991 | 1.9 |
| 107 | 26.87 | 8.0 | 0.577 | 0.5049 | 0.5 |
| 108 | 27.78 | 7.4 | 0.341 | 0.3476 | 0.2 |
| 109 | 28.09 | 7.2 | 0.672 | 0.3440 | 0.7 |
| 110 | 28.59 | 6.9 | 0.373 | 0.2865 | 0.3 |
| 111 | 29.00 | 6.6 | 0.542 | 0.3962 | 0.4 |
| 112 | 29.41 | 6.4 | 0.475 | 0.5323 | 0.2 |
| 113 | 29.89 | 6.1 | 0.740 | 0.2779 | 0.9 |
| 114 | 30.41 | 5.8 | 0.705 | 0.2584 | 1.0 |

The heat capacity comes to 2.50 MJ/(m³ K), and the last column to 1.84 W/(m K). The mean mode moves at 0.55 km/s and has a width of 0.22 THz, against a mean spacing between branches of 30.86/114 = 0.27 THz. Weighted by the particle conductivity, the median speed is 2.78 km/s, the median lifetime 14 ps and the median mean free path 34 nm.

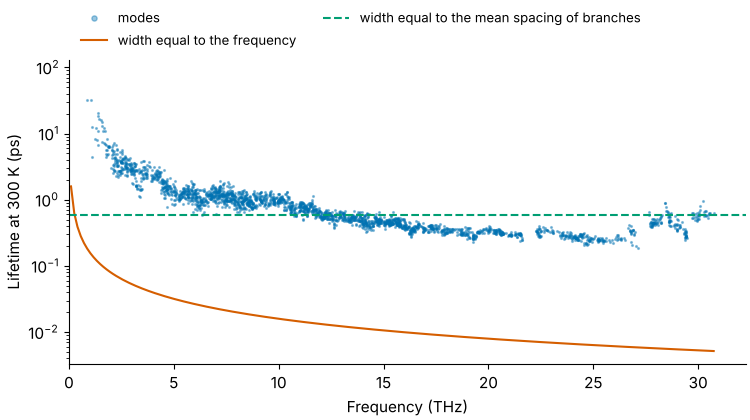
The lifetimes at 300 K of 2,500 modes of S4, picked at random from the mesh's distinct wave vectors. Modes below the dashed line overlap their neighbours, as do some above it where branches crowd. Below the solid line a mode would hardly oscillate, and none of those drawn lies there.

#### The conductivity

Conductivities are in W/(m K). x, y and z are the Cartesian axes in which the conventional cell's unit vectors are a = (1.000, 0.000, 0.000), b = (0.487, 0.874, 0.000), c = (0.178, 0.095, 0.979).

| T (K) | xx | yy | zz | yz | xz | xy | Mean as particles | Mean between branches | Mean in total | Width ÷ frequency, capped at 100%, mean by heat capacity |
| --- | --- | --- | --- | --- | --- | --- | --- | --- | --- | --- |
| 50 | 42.845 | 38.035 | 11.005 | −3.049 | 0.312 | −0.062 | 30.620 | 0.009 | 30.629 | 0.1% |
| 100 | 11.776 | 10.360 | 3.318 | −0.766 | 0.125 | 0.062 | 8.404 | 0.081 | 8.485 | 0.5% |
| 150 | 6.443 | 5.621 | 1.965 | −0.390 | 0.075 | 0.027 | 4.477 | 0.199 | 4.676 | 0.9% |
| 200 | 4.558 | 3.971 | 1.492 | −0.254 | 0.054 | 0.009 | 3.019 | 0.321 | 3.340 | 1.3% |
| 300 | 3.148 | 2.757 | 1.168 | −0.150 | 0.037 | −0.010 | 1.841 | 0.517 | 2.358 | 2.1% |
| 400 | 2.599 | 2.290 | 1.068 | −0.111 | 0.030 | −0.022 | 1.337 | 0.648 | 1.986 | 2.8% |
| 500 | 2.308 | 2.043 | 1.028 | −0.091 | 0.026 | −0.029 | 1.055 | 0.738 | 1.793 | 3.6% |
| 600 | 2.126 | 1.887 | 1.010 | −0.080 | 0.024 | −0.033 | 0.873 | 0.801 | 1.674 | 4.3% |
| 750 | 1.949 | 1.736 | 1.001 | −0.069 | 0.021 | −0.037 | 0.695 | 0.867 | 1.562 | 5.4% |
| 900 | 1.832 | 1.637 | 1.000 | −0.062 | 0.019 | −0.039 | 0.578 | 0.912 | 1.490 | 6.5% |

At 300 K the principal values are 1.15, 2.77 and 3.15, and the terms between branches give 22% of the mean. From 300 to 600 K the mean goes as T to the power −0.49, where particles with a classical heat capacity would give −1. The value at 50 K hangs on few modes, and is the least sure.

With the heat capacity C, the mean conductivity gives the diffusivity κ/C, which sets how fast a change of temperature spreads, and the effusivity √(κC), which sets how much heat a surface takes up.

| T (K) | κ (W/(m K)) | C (MJ/(m³ K)) | Diffusivity (mm²/s) | Effusivity (W √s/(m² K)) |
| --- | --- | --- | --- | --- |
| 100 | 8.48 | 0.909 | 9.33 | 2780 |
| 300 | 2.36 | 2.50 | 0.943 | 2430 |
| 600 | 1.67 | 3.19 | 0.524 | 2310 |

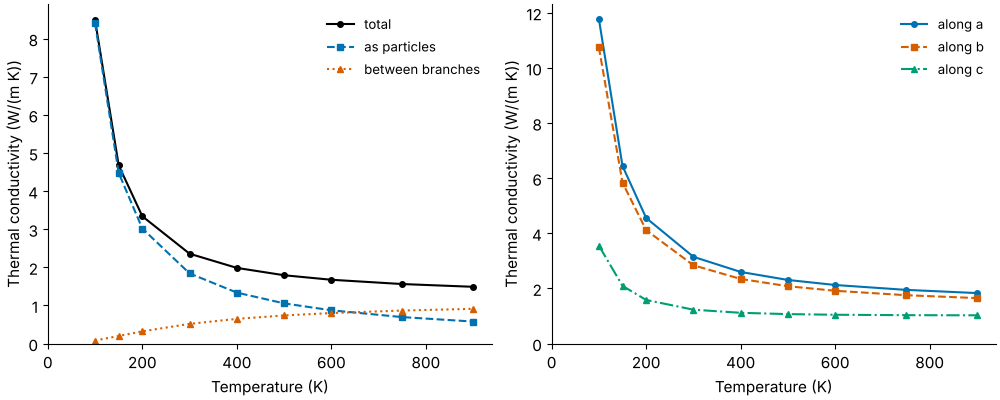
The lattice's thermal conductivity of S4, from the first run (on a mesh, with Lorentzian lines), as the mean over directions with its two parts (left), and in total along the conventional cell's axes (right).

#### Which phonons carry it

| Frequency (THz) | Particle conductivity at 300 K (mW/(m K)) |
| --- | --- |
| 0.00 to 1.54 | 1143.7 |
| 1.54 to 3.09 | 472.1 |
| 3.09 to 4.63 | 68.0 |
| 4.63 to 6.18 | 32.7 |
| 6.18 to 7.72 | 30.3 |
| 7.72 to 9.27 | 18.0 |
| 9.27 to 10.81 | 14.0 |
| 10.81 to 12.36 | 12.8 |
| 12.36 to 13.90 | 11.9 |
| 13.90 to 15.44 | 8.8 |
| 15.44 to 16.99 | 4.9 |
| 16.99 to 18.53 | 3.4 |
| 18.53 to 20.08 | 4.2 |
| 20.08 to 21.62 | 3.0 |
| 21.62 to 23.17 | 2.4 |
| 23.17 to 24.71 | 3.1 |
| 24.71 to 26.25 | 3.0 |
| 26.25 to 27.80 | 1.3 |
| 27.80 to 29.34 | 1.5 |
| 29.34 to 30.89 | 2.1 |

| Mean free path up to (nm) | Share of the particle conductivity |
| --- | --- |
| 0.24 | 0.7% |
| 0.48 | 3.2% |
| 0.96 | 7.4% |
| 1.9 | 11.2% |
| 3.9 | 15.5% |
| 7.7 | 19.3% |
| 15 | 27.0% |
| 31 | 45.4% |
| 62 | 61.5% |
| 124 | 94.8% |

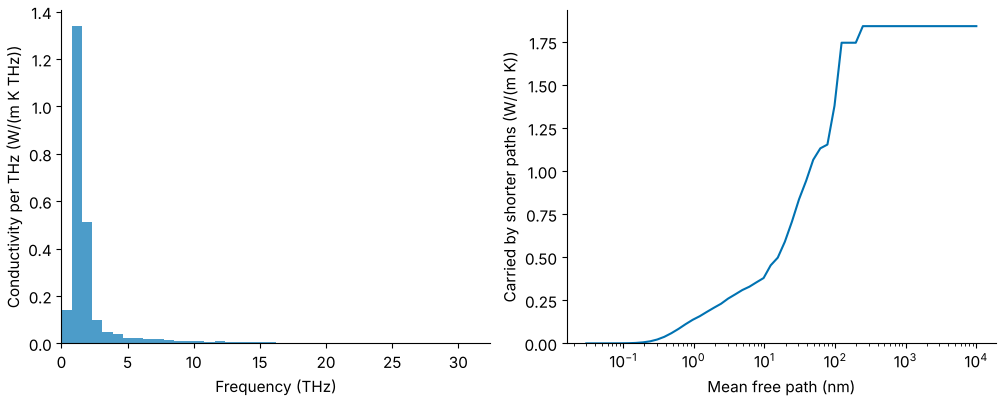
Which phonons of S4 carry the particle part of the conductivity at 300 K, by frequency (left) and accumulated over mean free path (right). Half of it comes from under 1.5 THz, and half from paths shorter than 34 nm.

Walls a distance L apart add a rate of about v/L to each mode. This is the mean conductivity with them, taking the terms between branches as unchanged, beside that of an isotopically pure crystal.

| T (K) | Large crystal | L = 10 nm | L = 30 nm | L = 100 nm | L = 1,000 nm | No isotopes |
| --- | --- | --- | --- | --- | --- | --- |
| 100 | 8.48 | 0.921 | 1.72 | 3.15 | 6.58 | 8.59 |
| 300 | 2.36 | 1.10 | 1.42 | 1.81 | 2.26 | 2.36 |
| 600 | 1.67 | 1.20 | 1.36 | 1.52 | 1.65 | 1.68 |

#### Convergence

At 300 K, as means over directions in W/(m K):

| Run | Wave vectors | Range of the constants (Å) | As particles | Between branches | Total |
| --- | --- | --- | --- | --- | --- |
| Main | 144 | 5.06 | 1.841 | 0.517 | 2.358 |
| Coarser mesh | 48 | 5.06 | 1.412 | 0.512 | 1.923 |
| Coarser mesh and shorter range | 48 | 4.15 | 1.310 | 0.519 | 1.830 |

The runs' differences give an error bar on the mean at 300 K. Where the finer mesh gives more, what a mesh misses is taken to go as its spacing.

| Source | Arithmetic | Change (W/(m K)) |
| --- | --- | --- |
| Mesh, carried on to an endless one | (2.358 − 1.923)/(∛(144/48) − 1) | 0.984 |
| Range of the constants | 1.830 − 1.923 | −0.093 |

The root of the sum of their squares is 0.988 W/(m K).

A finite mesh misses the longest sound waves, and relaxation times treat collisions that keep the crystal momentum as if they resisted the flow. Both tend to make the value too low, and leaving out four-phonon scattering and defects makes it too high.

### The polymorph's values

At 300 K the mean is 2.4 ± 1.0 W/(m K). That bar is the mean's alone, and covers the mesh and the range of the third-order constants, but those constants weren't tested against DFT for S4. It doesn't cover the harmonic supercell's size, four-phonon scattering, the shift of frequencies with temperature or defects, which may matter more.

At 300 K S4 conducts 3.15, 2.84 and 1.23 W/(m K) along its conventional axes a, b and c. Half of its particle part comes from mean free paths under 34 nm, and grains of 30 nm would bring the mean down to 1.42 W/(m K).

In S4 a coarser mesh changes the value at 300 K by −18%, so it isn't converged to better than that. For Zn in S4 45% of the rms force isn't harmonic at 600 K, so that element's motion is rough from there. No separate long-range electric term is added to the phonons, so the splitting of longitudinal from transverse optical modes is missing at Γ and rough near it. The values are for a perfect crystal, and assume that the phase survives at each temperature.



## Powder patterns and thermal motion of polymorph S4

DFT here is VASP in r²SCAN+rVV10.

The phonons here are calculated in the learned interatomic potential that was used for the structure search.

A powder pattern is how a laboratory would recognise the phase. The lines' places follow from the cell by Bragg's law, λ = 2d sin θ, and their strengths from the structure factor F = Σ f·exp(−2π² g·U·g)·exp(2πi g·r), summed over the atoms. Here g is the reciprocal vector of length 1/d, r an atom's place, U its tensor of mean square displacements, and f its scattering strength. For X-rays f starts at the atomic number and falls with sin θ/λ, and for neutrons it's a fixed length, which doesn't grow with the atomic number. Both come from standard tables for neutral, natural atoms. The wavelength is set to λ = 1.5406 Å (copper Kα₁) throughout.

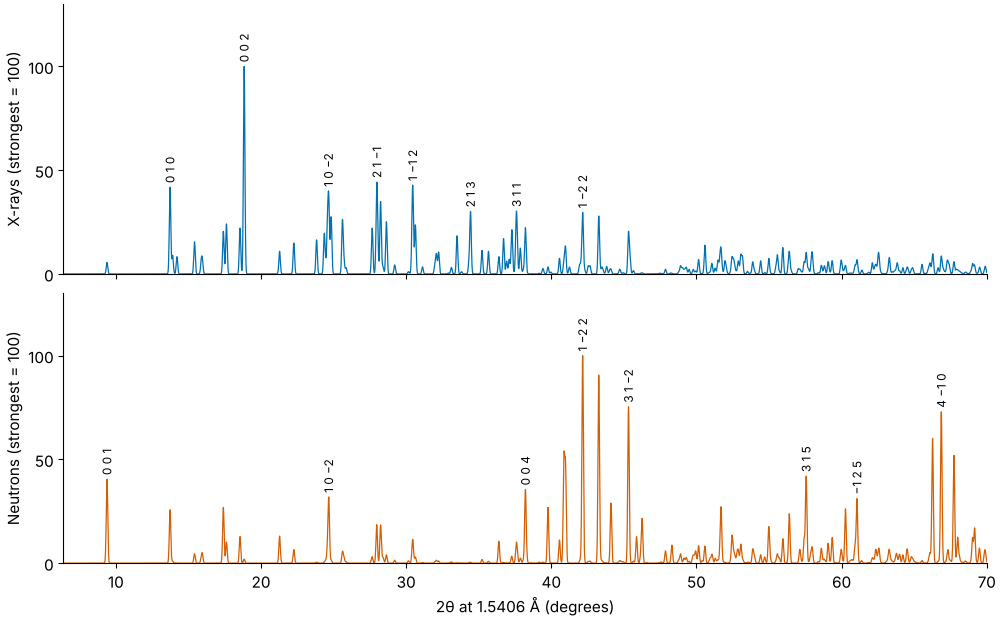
The calculated powder pattern of S4, for X-rays (top) and neutrons (bottom). Lines are given a full width of 0.12°, and some strong peaks are labelled, in the conventional cell of S4, by the reflection that adds the most at their top.

### Polymorph S4

DFT's static cell, in P1, has a = 7.301, b = 7.384 and c = 9.587 Å, with α = 80.3°, β = 80.2° and γ = 60.8°. The thermal strain comes from the learned potential's phonons in twelve strained cells. To first order it is the elastic compliance times Σ E·γ/V, where E is a mode's energy with its zero-point part, γ its Grüneisen tensor and V the volume. At 300 K that gives 0.33%, 0.40% and 0.17% along a, b and c. The cell then has a = 7.326, b = 7.413 and c = 9.602 Å, with α = 80.3°, β = 80.1° and γ = 60.8°, which is 0.9% larger in volume. The fractional coordinates are left as DFT's.

#### Thermal motion

An atom of mass m has U = Σ E·e·e*/(m·ω²), averaged over the mesh's wave vectors and summed over the branches, where E is a mode's energy with its zero-point part and e the atom's part of its eigenvector. These come from the learned potential's harmonic phonons, on a mesh of 8×8×6. A finite mesh misses a little of the longest waves' motion. At 300 K the distinct sites have the following, in Å², with B = 8π²U for the mean.

| Element and Wyckoff letter | x | y | z | Least U | Middle | Greatest | Mean U | B |
| --- | --- | --- | --- | --- | --- | --- | --- | --- |
| O a | 0.2108 | 0.7135 | 0.1338 | 0.0038 | 0.0047 | 0.0070 | 0.0052 | 0.41 |
| O a | 0.3111 | 0.1146 | 0.8870 | 0.0043 | 0.0067 | 0.0108 | 0.0073 | 0.57 |
| O a | 0.7981 | 0.8123 | 0.9114 | 0.0039 | 0.0051 | 0.0054 | 0.0048 | 0.38 |
| O a | 0.4784 | 0.7050 | 0.9073 | 0.0039 | 0.0045 | 0.0069 | 0.0051 | 0.40 |
| O a | 0.0560 | 0.1325 | 0.1236 | 0.0040 | 0.0050 | 0.0069 | 0.0053 | 0.42 |
| O a | 0.7764 | 0.9877 | 0.1346 | 0.0040 | 0.0049 | 0.0070 | 0.0053 | 0.42 |
| O a | 0.3844 | 0.3831 | 0.6777 | 0.0042 | 0.0047 | 0.0077 | 0.0055 | 0.44 |
| O a | 0.2723 | 0.0493 | 0.3490 | 0.0044 | 0.0048 | 0.0091 | 0.0061 | 0.48 |
| O a | 0.5474 | 0.1913 | 0.3597 | 0.0042 | 0.0052 | 0.0079 | 0.0058 | 0.46 |
| O a | 0.9719 | 0.6506 | 0.6663 | 0.0045 | 0.0063 | 0.0092 | 0.0067 | 0.53 |
| O a | 0.2443 | 0.7997 | 0.6850 | 0.0049 | 0.0056 | 0.0088 | 0.0064 | 0.51 |
| O a | 0.1315 | 0.4701 | 0.3550 | 0.0039 | 0.0053 | 0.0077 | 0.0056 | 0.44 |
| O a | 0.6348 | 0.4220 | 0.1262 | 0.0038 | 0.0048 | 0.0062 | 0.0049 | 0.39 |
| O a | 0.9237 | 0.5527 | 0.1326 | 0.0040 | 0.0045 | 0.0063 | 0.0049 | 0.39 |
| O a | 0.5003 | 0.8461 | 0.1252 | 0.0040 | 0.0044 | 0.0066 | 0.0050 | 0.39 |
| O a | 0.0330 | 0.9660 | 0.9224 | 0.0038 | 0.0042 | 0.0050 | 0.0044 | 0.34 |
| O a | 0.6200 | 0.2945 | 0.8931 | 0.0046 | 0.0065 | 0.0090 | 0.0067 | 0.53 |
| O a | 0.8994 | 0.4069 | 0.9075 | 0.0038 | 0.0049 | 0.0066 | 0.0051 | 0.41 |
| O a | 0.4283 | 0.5726 | 0.3906 | 0.0048 | 0.0106 | 0.0110 | 0.0088 | 0.70 |
| O a | 0.6996 | 0.7727 | 0.3869 | 0.0045 | 0.0097 | 0.0113 | 0.0085 | 0.67 |
| O a | 0.8142 | 0.0732 | 0.6400 | 0.0040 | 0.0112 | 0.0130 | 0.0094 | 0.74 |
| O a | 0.0970 | 0.2627 | 0.6426 | 0.0053 | 0.0103 | 0.0111 | 0.0089 | 0.70 |
| O a | 0.8614 | 0.3256 | 0.3866 | 0.0043 | 0.0089 | 0.0132 | 0.0088 | 0.70 |
| O a | 0.6580 | 0.5232 | 0.6402 | 0.0043 | 0.0104 | 0.0130 | 0.0092 | 0.73 |
| O a | 0.1824 | 0.5658 | 0.8894 | 0.0041 | 0.0048 | 0.0053 | 0.0047 | 0.37 |
| O a | 0.3474 | 0.2743 | 0.1531 | 0.0045 | 0.0045 | 0.0052 | 0.0047 | 0.37 |
| Al a | 0.9928 | 0.7508 | 0.0407 | 0.0035 | 0.0042 | 0.0066 | 0.0047 | 0.37 |
| Al a | 0.2758 | 0.9197 | 0.0153 | 0.0037 | 0.0043 | 0.0053 | 0.0044 | 0.35 |
| Al a | 0.8202 | 0.1984 | 0.0175 | 0.0036 | 0.0047 | 0.0054 | 0.0046 | 0.36 |
| Al a | 0.7068 | 0.6279 | 0.0140 | 0.0035 | 0.0040 | 0.0056 | 0.0044 | 0.34 |
| Zn a | 0.6213 | 0.2981 | 0.5142 | 0.0045 | 0.0060 | 0.0120 | 0.0075 | 0.59 |
| Zn a | 0.8981 | 0.5394 | 0.5167 | 0.0044 | 0.0066 | 0.0126 | 0.0079 | 0.62 |
| W a | 0.0689 | 0.2913 | 0.2509 | 0.0032 | 0.0036 | 0.0046 | 0.0038 | 0.30 |
| W a | 0.4712 | 0.5310 | 0.7863 | 0.0031 | 0.0034 | 0.0048 | 0.0037 | 0.30 |
| W a | 0.5538 | 0.9753 | 0.2652 | 0.0032 | 0.0041 | 0.0043 | 0.0039 | 0.31 |
| W a | 0.3819 | 0.4779 | 0.2532 | 0.0032 | 0.0035 | 0.0045 | 0.0037 | 0.29 |
| W a | 0.1526 | 0.3450 | 0.7828 | 0.0031 | 0.0036 | 0.0047 | 0.0038 | 0.30 |
| W a | 0.9747 | 0.8563 | 0.7481 | 0.0032 | 0.0038 | 0.0043 | 0.0038 | 0.30 |

| T (K) | Mean U of O | Mean U of Al | Mean U of Zn | Mean U of W |
| --- | --- | --- | --- | --- |
| 0 | 0.0028 | 0.0019 | 0.0019 | 0.0007 |
| 100 | 0.0034 | 0.0024 | 0.0031 | 0.0014 |
| 200 | 0.0047 | 0.0034 | 0.0053 | 0.0026 |
| 300 | 0.0063 | 0.0045 | 0.0077 | 0.0038 |
| 400 | 0.0079 | 0.0058 | 0.0101 | 0.0050 |
| 600 | 0.0114 | 0.0084 | 0.0151 | 0.0074 |
| 900 | 0.0168 | 0.0123 | 0.0225 | 0.0111 |

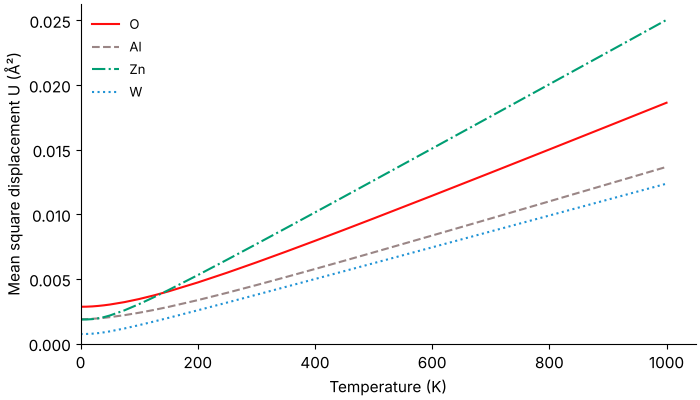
The harmonic mean square displacement along one direction in S4, averaged over directions and over each element's atoms. What remains at 0 K is zero-point motion.

#### The strongest X-ray line, worked through

For 0 0 2, d = 4.7068 Å, so 2θ = 18.84° and sin θ/λ = 0.1062 per Å. Each element's sum is over its atoms in the calculated cell of 38, and holds their phases and thermal factors.

| Element | f (electrons) | Sum, real part | Imaginary part |
| --- | --- | --- | --- |
| O | 7.16 | −0.980 | −0.118 |
| Al | 11.07 | 3.796 | 1.067 |
| Zn | 27.72 | 1.954 | 0.384 |
| W | 69.38 | −5.773 | −1.055 |

Adding f times each sum gives |F| = 315.6 electrons. The line's strength is |F|² times the number of equivalent reflections, 2, times the Lorentz and polarisation factor (1 + cos²2θ)/(sin²θ·cos θ) = 71.7. Neutrons have the same form without the factor 1 + cos²2θ.

#### Lines

From 2θ = 3.1° to 70°, 251 distinct reflections reach 1% of the strongest for X-rays or for neutrons. These are the 150 strongest. Reflections that overlap are listed apart.

| h k l | d (Å) | 2θ (°) | Equivalents | X-ray F (electrons) | X-ray strength (strongest = 100) | Neutron F (fm) | Neutron strength (strongest = 100) |
| --- | --- | --- | --- | --- | --- | --- | --- |
| 0 0 1 | 9.4136 | 9.39 | 2 | 36.7 | 5.6 | 21.8 | 40.9 |
| 0 1 0 | 6.4436 | 13.73 | 2 | 147.7 | 41.8 | 25.3 | 26.0 |
| 1 0 0 | 6.3617 | 13.91 | 2 | 69.0 | 8.9 | 5.0 | 1.0 |
| 1 1 0 | 6.2294 | 14.21 | 2 | 68.2 | 8.3 | 1.7 | 0.1 |
| 1 1 1 | 5.7425 | 15.42 | 2 | 101.1 | 15.5 | 11.9 | 4.6 |
| 0 1 1 | 5.5757 | 15.88 | 2 | 62.0 | 5.5 | 8.4 | 2.1 |
| 1 0 1 | 5.5498 | 15.96 | 2 | 64.6 | 5.9 | 11.9 | 4.3 |
| 0 1 −1 | 5.0916 | 17.40 | 2 | 131.8 | 20.5 | 32.7 | 27.1 |
| 1 0 −1 | 5.0302 | 17.62 | 2 | 144.6 | 24.1 | 20.4 | 10.3 |
| 1 1 −1 | 4.7790 | 18.55 | 2 | 146.0 | 22.1 | 24.1 | 13.0 |
| 0 0 2 | 4.7068 | 18.84 | 2 | 315.6 | 100.0 | 9.6 | 2.0 |
| 1 1 2 | 4.1721 | 21.28 | 2 | 118.2 | 10.9 | 27.7 | 13.2 |
| 1 0 2 | 3.9906 | 22.26 | 2 | 126.9 | 11.4 | 18.8 | 5.5 |
| 0 1 2 | 3.9899 | 22.26 | 2 | 69.7 | 3.5 | 8.2 | 1.0 |
| 1 −1 0 | 3.7315 | 23.83 | 2 | 163.1 | 16.4 | 6.1 | 0.5 |
| 1 2 0 | 3.6515 | 24.36 | 2 | 180.1 | 19.1 | 5.6 | 0.4 |
| 0 1 −2 | 3.6362 | 24.46 | 2 | 82.3 | 4.0 | 10.2 | 1.4 |
| 1 2 1 | 3.6190 | 24.58 | 2 | 195.6 | 22.1 | 22.0 | 6.3 |
| 2 1 0 | 3.6067 | 24.66 | 2 | 131.1 | 9.8 | 24.2 | 7.6 |
| 1 0 −2 | 3.6061 | 24.67 | 2 | 202.9 | 23.6 | 42.4 | 23.2 |
| 2 1 1 | 3.5828 | 24.83 | 2 | 220.0 | 27.4 | 10.8 | 1.5 |
| 1 −1 1 | 3.4757 | 25.61 | 2 | 219.1 | 25.4 | 21.4 | 5.5 |
| −1 1 1 | 3.4622 | 25.71 | 2 | 106.3 | 5.9 | 14.9 | 2.6 |
| 1 1 −2 | 3.4428 | 25.86 | 2 | 75.8 | 3.0 | 7.6 | 0.7 |
| 1 2 −1 | 3.2238 | 27.65 | 2 | 133.8 | 8.1 | 15.5 | 2.5 |
| 0 2 0 | 3.2218 | 27.67 | 2 | 178.3 | 14.3 | 8.3 | 0.7 |
| 2 1 −1 | 3.1876 | 27.97 | 2 | 283.5 | 35.3 | 42.9 | 18.6 |
| 2 0 0 | 3.1808 | 28.03 | 2 | 189.7 | 15.7 | 5.0 | 0.2 |
| 1 2 2 | 3.1580 | 28.24 | 2 | 284.2 | 34.8 | 42.9 | 18.3 |
| 2 2 0 | 3.1147 | 28.64 | 2 | 244.3 | 24.9 | 19.9 | 3.8 |
| 1 1 3 | 3.0551 | 29.21 | 2 | 104.4 | 4.4 | 12.4 | 1.4 |
| 0 1 3 | 2.9356 | 30.42 | 2 | 205.8 | 15.5 | 21.8 | 4.1 |
| 1 −1 2 | 2.9322 | 30.46 | 2 | 281.4 | 29.0 | 30.5 | 8.0 |
| −1 1 2 | 2.9160 | 30.63 | 2 | 255.1 | 23.5 | 18.3 | 2.9 |
| 2 2 2 | 2.8713 | 31.12 | 2 | 98.9 | 3.4 | 5.5 | 0.3 |
| 2 2 −1 | 2.7970 | 31.97 | 2 | 106.4 | 3.7 | 7.5 | 0.4 |
| 0 2 2 | 2.7878 | 32.08 | 2 | 168.7 | 9.3 | 13.2 | 1.4 |
| 2 0 2 | 2.7749 | 32.23 | 2 | 180.2 | 10.5 | 11.6 | 1.0 |
| 1 0 −3 | 2.7032 | 33.11 | 2 | 101.9 | 3.2 | 9.5 | 0.7 |
| 1 2 −2 | 2.6725 | 33.50 | 2 | 248.2 | 18.4 | 6.2 | 0.3 |
| 1 2 3 | 2.6103 | 34.33 | 2 | 138.1 | 5.4 | 6.4 | 0.3 |
| 1 1 −3 | 2.6036 | 34.42 | 2 | 99.6 | 2.8 | 3.8 | 0.1 |
| 2 1 3 | 2.6023 | 34.44 | 2 | 309.1 | 26.8 | 6.6 | 0.3 |
| 0 2 −2 | 2.5458 | 35.22 | 2 | 206.0 | 11.3 | 16.5 | 1.8 |
| 2 0 −2 | 2.5151 | 35.67 | 2 | 204.5 | 10.9 | 11.9 | 0.9 |
| 2 2 3 | 2.4674 | 36.38 | 2 | 182.8 | 8.3 | 41.5 | 10.7 |
| 1 −2 0 | 2.4463 | 36.71 | 2 | 264.0 | 17.0 | 7.9 | 0.4 |
| 2 −1 0 | 2.4327 | 36.92 | 2 | 159.3 | 6.1 | 4.2 | 0.1 |
| 1 3 1 | 2.4214 | 37.10 | 2 | 171.5 | 7.0 | 5.1 | 0.2 |
| 2 3 1 | 2.4107 | 37.27 | 2 | 259.5 | 15.9 | 23.6 | 3.3 |
| 1 −1 3 | 2.4083 | 37.31 | 2 | 166.9 | 6.6 | 1.1 | 0.0 |
| 3 2 1 | 2.3913 | 37.58 | 2 | 119.7 | 3.3 | 1.4 | 0.0 |
| 3 1 1 | 2.3912 | 37.59 | 2 | 247.3 | 14.2 | 37.6 | 8.3 |
| 2 2 −2 | 2.3895 | 37.61 | 2 | 200.9 | 9.3 | 8.1 | 0.4 |
| −1 2 1 | 2.3870 | 37.65 | 2 | 164.4 | 6.2 | 23.4 | 3.2 |
| 3 1 0 | 2.3743 | 37.86 | 2 | 195.7 | 8.7 | 9.4 | 0.5 |
| 2 3 0 | 2.3739 | 37.87 | 2 | 127.1 | 3.7 | 18.3 | 1.9 |
| 0 0 4 | 2.3534 | 38.21 | 2 | 298.0 | 19.8 | 78.2 | 34.7 |
| 1 −2 1 | 2.3488 | 38.29 | 2 | 62.0 | 0.9 | 22.6 | 2.9 |
| 3 1 2 | 2.2647 | 39.77 | 2 | 129.0 | 3.4 | 71.7 | 27.1 |
| 3 1 −1 | 2.2224 | 40.56 | 2 | 196.5 | 7.6 | 47.0 | 11.2 |
| 2 3 −1 | 2.2065 | 40.87 | 2 | 172.7 | 5.7 | 98.8 | 49.0 |
| 2 −1 2 | 2.2011 | 40.97 | 2 | 126.3 | 3.1 | 1.3 | 0.0 |
| −1 2 2 | 2.2007 | 40.98 | 2 | 194.2 | 7.2 | 94.7 | 44.8 |
| 1 2 4 | 2.1525 | 41.94 | 2 | 142.7 | 3.7 | 8.2 | 0.3 |
| 1 −2 2 | 2.1418 | 42.16 | 2 | 388.9 | 27.2 | 145.0 | 100.0 |
| −2 1 2 | 2.1233 | 42.54 | 2 | 138.5 | 3.4 | 2.7 | 0.0 |
| 3 0 1 | 2.1172 | 42.67 | 2 | 126.9 | 2.8 | 3.8 | 0.1 |
| 2 3 3 | 2.0896 | 43.26 | 2 | 398.7 | 26.9 | 141.0 | 90.3 |
| 2 2 4 | 2.0861 | 43.34 | 2 | 128.6 | 2.8 | 27.7 | 3.5 |
| 1 3 3 | 2.0648 | 43.81 | 2 | 148.2 | 3.6 | 2.3 | 0.0 |
| 3 1 3 | 2.0515 | 44.11 | 2 | 95.2 | 1.5 | 81.4 | 29.1 |
| 3 1 −2 | 1.9996 | 45.32 | 2 | 356.5 | 19.4 | 134.7 | 76.0 |
| 1 −1 4 | 1.9957 | 45.41 | 2 | 137.5 | 2.9 | 2.6 | 0.0 |
| 2 3 −2 | 1.9767 | 45.87 | 2 | 25.0 | 0.1 | 56.0 | 12.9 |
| 2 −1 3 | 1.9650 | 46.16 | 2 | 40.7 | 0.2 | 29.8 | 3.6 |
| −1 2 3 | 1.9611 | 46.26 | 2 | 56.6 | 0.5 | 70.9 | 20.3 |
| 1 −2 3 | 1.8990 | 47.86 | 2 | 129.6 | 2.3 | 39.6 | 6.0 |
| 0 0 5 | 1.8827 | 48.30 | 2 | 31.3 | 0.1 | 46.5 | 8.1 |
| 3 0 −2 | 1.8612 | 48.90 | 2 | 166.4 | 3.6 | 34.2 | 4.3 |
| 3 2 4 | 1.8468 | 49.30 | 2 | 150.7 | 2.9 | 27.2 | 2.7 |
| 1 3 4 | 1.8245 | 49.95 | 2 | 103.4 | 1.3 | 39.7 | 5.6 |
| 0 2 −4 | 1.8181 | 50.13 | 2 | 195.4 | 4.6 | 35.0 | 4.3 |
| 3 1 4 | 1.8172 | 50.16 | 2 | 144.7 | 2.5 | 35.5 | 4.5 |
| 1 2 5 | 1.8035 | 50.57 | 2 | 183.9 | 4.0 | 32.6 | 3.7 |
| 2 0 −4 | 1.8030 | 50.58 | 2 | 193.8 | 4.5 | 33.3 | 3.8 |
| 2 1 5 | 1.8027 | 50.59 | 2 | 216.9 | 5.6 | 10.4 | 0.4 |
| 1 4 1 | 1.7877 | 51.05 | 2 | 189.1 | 4.2 | 26.4 | 2.4 |
| 1 4 0 | 1.7734 | 51.49 | 2 | 195.3 | 4.4 | 3.7 | 0.0 |
| 3 −1 1 | 1.7693 | 51.62 | 2 | 222.1 | 5.6 | 28.6 | 2.7 |
| 3 1 −3 | 1.7669 | 51.69 | 2 | 296.9 | 10.0 | 87.8 | 25.9 |
| 4 3 1 | 1.7585 | 51.96 | 2 | 230.0 | 5.9 | 9.1 | 0.3 |
| 2 3 −3 | 1.7434 | 52.44 | 2 | 260.0 | 7.4 | 60.5 | 12.0 |
| 3 4 2 | 1.7413 | 52.51 | 2 | 102.8 | 1.2 | 31.2 | 3.2 |
| 1 4 2 | 1.7396 | 52.56 | 2 | 230.1 | 5.8 | 27.4 | 2.4 |
| 3 2 −3 | 1.7327 | 52.79 | 2 | 100.0 | 1.1 | 36.3 | 4.3 |
| 2 −1 4 | 1.7300 | 52.88 | 2 | 151.5 | 2.5 | 38.1 | 4.7 |
| −3 1 1 | 1.7298 | 52.89 | 2 | 180.0 | 3.5 | 11.6 | 0.4 |
| −1 2 4 | 1.7248 | 53.05 | 2 | 277.5 | 8.2 | 50.3 | 8.1 |
| 2 2 −4 | 1.7214 | 53.17 | 2 | 274.5 | 8.0 | 19.2 | 1.2 |
| 3 −1 2 | 1.7002 | 53.88 | 2 | 192.2 | 3.8 | 41.3 | 5.3 |
| 1 −1 5 | 1.6847 | 54.42 | 2 | 250.5 | 6.3 | 36.4 | 4.1 |
| 0 3 4 | 1.6693 | 54.96 | 2 | 105.8 | 1.1 | 36.2 | 4.0 |
| 1 −2 4 | 1.6686 | 54.99 | 2 | 256.9 | 6.5 | 68.2 | 14.1 |
| −2 1 4 | 1.6554 | 55.46 | 2 | 167.5 | 2.7 | 16.9 | 0.9 |
| 4 3 3 | 1.6524 | 55.57 | 2 | 303.3 | 8.8 | 37.9 | 4.3 |
| 4 3 −1 | 1.6422 | 55.95 | 2 | 338.7 | 10.8 | 62.1 | 11.4 |
| −3 1 2 | 1.6321 | 56.33 | 2 | 180.5 | 3.0 | 18.4 | 1.0 |
| 2 3 5 | 1.6303 | 56.39 | 2 | 314.9 | 9.2 | 89.6 | 23.4 |
| 0 4 0 | 1.6109 | 57.13 | 2 | 149.4 | 2.0 | 39.7 | 4.5 |
| 1 3 5 | 1.6037 | 57.41 | 2 | 253.6 | 5.7 | 63.3 | 11.4 |
| 3 1 5 | 1.6001 | 57.56 | 2 | 325.3 | 9.4 | 121.5 | 41.7 |
| 3 −1 3 | 1.5912 | 57.91 | 2 | 223.2 | 4.4 | 29.5 | 2.4 |
| 1 4 −2 | 1.5895 | 57.97 | 2 | 304.1 | 8.1 | 48.0 | 6.4 |
| 4 4 2 | 1.5740 | 58.60 | 2 | 219.3 | 4.1 | 51.3 | 7.2 |
| 0 0 6 | 1.5689 | 58.81 | 2 | 196.3 | 3.3 | 6.2 | 0.1 |
| 0 4 −1 | 1.5628 | 59.06 | 2 | 249.5 | 5.2 | 58.5 | 9.3 |
| 3 1 −4 | 1.5559 | 59.35 | 2 | 262.6 | 5.7 | 66.5 | 11.9 |
| 4 0 −1 | 1.5417 | 59.95 | 2 | 260.6 | 5.5 | 45.2 | 5.4 |
| 2 3 −4 | 1.5345 | 60.26 | 2 | 221.4 | 3.9 | 100.2 | 26.4 |
| 4 4 3 | 1.5195 | 60.92 | 2 | 194.5 | 3.0 | 52.8 | 7.2 |
| −1 2 5 | 1.5165 | 61.05 | 2 | 285.1 | 6.3 | 109.6 | 31.0 |
| 0 4 3 | 1.4932 | 62.11 | 2 | 266.1 | 5.3 | 29.9 | 2.3 |
| 3 0 5 | 1.4881 | 62.35 | 2 | 193.8 | 2.8 | 48.2 | 5.8 |
| 2 −3 0 | 1.4845 | 62.51 | 2 | 305.2 | 6.9 | 36.2 | 3.3 |
| 4 0 3 | 1.4832 | 62.58 | 2 | 279.3 | 5.7 | 46.8 | 5.5 |
| 1 −2 5 | 1.4687 | 63.27 | 2 | 77.5 | 0.4 | 40.6 | 4.0 |
| 3 5 1 | 1.4683 | 63.28 | 2 | 284.8 | 5.8 | 8.2 | 0.2 |
| 5 2 1 | 1.4570 | 63.83 | 2 | 252.6 | 4.5 | 4.3 | 0.0 |
| 5 3 1 | 1.4538 | 63.99 | 2 | 140.6 | 1.4 | 40.5 | 3.9 |
| 1 −1 6 | 1.4492 | 64.22 | 2 | 208.1 | 3.0 | 40.9 | 4.0 |
| −1 1 6 | 1.4434 | 64.51 | 2 | 183.7 | 2.3 | 49.3 | 5.8 |
| −2 3 2 | 1.4231 | 65.54 | 2 | 247.9 | 4.1 | 15.2 | 0.5 |
| 3 5 3 | 1.4129 | 66.07 | 2 | 241.2 | 3.8 | 15.3 | 0.5 |
| 3 1 6 | 1.4129 | 66.08 | 2 | 130.2 | 1.1 | 42.8 | 4.2 |
| 1 5 1 | 1.4094 | 66.26 | 2 | 292.3 | 5.6 | 157.8 | 57.1 |
| 2 −3 2 | 1.4086 | 66.30 | 2 | 258.4 | 4.3 | 26.6 | 1.6 |
| 4 3 −3 | 1.4023 | 66.64 | 2 | 209.7 | 2.8 | 14.8 | 0.5 |
| 4 −1 0 | 1.3982 | 66.86 | 2 | 331.6 | 7.0 | 169.1 | 64.8 |
| 4 −1 1 | 1.3977 | 66.89 | 2 | 128.7 | 1.1 | 58.5 | 7.8 |
| 3 5 −1 | 1.3907 | 67.27 | 2 | 246.6 | 3.8 | 21.5 | 1.0 |
| 1 5 2 | 1.3897 | 67.32 | 2 | 88.0 | 0.5 | 48.2 | 5.2 |
| 5 4 1 | 1.3822 | 67.74 | 2 | 288.4 | 5.2 | 151.1 | 50.8 |
| 5 4 2 | 1.3777 | 67.99 | 2 | 134.7 | 1.1 | 74.3 | 12.2 |
| 3 1 −5 | 1.3756 | 68.11 | 2 | 73.4 | 0.3 | 36.3 | 2.9 |
| 1 2 −6 | 1.3598 | 69.01 | 2 | 216.1 | 2.8 | 61.8 | 8.3 |
| 0 2 −6 | 1.3595 | 69.03 | 2 | 187.9 | 2.1 | 42.2 | 3.9 |
| 2 3 −5 | 1.3572 | 69.16 | 2 | 219.1 | 2.9 | 86.4 | 16.1 |
| 2 0 −6 | 1.3516 | 69.49 | 2 | 185.9 | 2.0 | 43.4 | 4.0 |
| 2 −1 6 | 1.3458 | 69.83 | 2 | 114.5 | 0.8 | 37.7 | 3.0 |

### Limits

As a test, six supercells were drawn from the harmonic phonons' own distribution of displacements, with zero-point motion. This is the rms force that the harmonic constants miss in them, as a share of the whole, at the first of 100, 300 and 600 K where it passes 40%. The test's supercell is smaller than the phonons', and has harmonic constants of its own. A large share need not shift an element's mean frequency much.

| T (K) | All atoms of S4 | O | Al | Zn | W |
| --- | --- | --- | --- | --- | --- |
| 600 | 32% | 30% | 38% | 45% | 32% |

Texture, absorption, anomalous scattering and diffuse scattering are left out. For Zn in S4 45% of the rms force isn't harmonic at 600 K, so that element's motion is rough from there. No separate long-range electric term is added to the phonons, so the splitting of longitudinal from transverse optical modes is missing at Γ and rough near it.

## Local structure and the atoms' vibrations of polymorph S4

The phonons here are calculated in the learned interatomic potential that was used for the structure search.

Total scattering and X-ray absorption fine structure see distances between atoms, blurred by vibration. Neighbours tend to move together, so the blur is less than their separate motions would give. For two atoms joined by the unit vector d, the mean square relative displacement is σ² = d·U₁·d + d·U₂·d − 2⟨(d·u₁)(d·u₂)⟩, where U is an atom's own mean square displacement and the last term is summed over all the phonons with their phases.

### Polymorph S4

The phonons are the learned potential's, from a supercell of 3534 atoms and a mesh of 8×8×6 wave vectors. Distances are those of its static structure, with no thermal expansion.

#### Near contacts

Each row is a set of contacts that symmetry makes equal, in the first shell of its two elements. Two elements are listed if their shortest distance is within 1.25 times the larger of their nearest-neighbour distances. A shell ends at the widest gap in their distances that begins within 1.35 times the shortest. σ² is in Å². The last column is the share of the two atoms' separate motion at 300 K that their moving together removes.

| Pair | Length (Å) | In the primitive cell | σ² at 20 K | σ² at 100 K | σ² at 200 K | σ² at 300 K | σ² at 450 K | σ² at 600 K | Correlation |
| --- | --- | --- | --- | --- | --- | --- | --- | --- | --- |
| Al–O | 1.814 | 1 | 0.0026 | 0.0026 | 0.0027 | 0.0030 | 0.0036 | 0.0043 | 62% |
| Al–O | 1.826 | 1 | 0.0027 | 0.0027 | 0.0029 | 0.0033 | 0.0040 | 0.0049 | 66% |
| Al–O | 1.833 | 1 | 0.0028 | 0.0028 | 0.0029 | 0.0033 | 0.0040 | 0.0048 | 58% |
| Al–O | 1.846 | 1 | 0.0028 | 0.0029 | 0.0031 | 0.0035 | 0.0044 | 0.0054 | 63% |
| Al–O | 1.857 | 1 | 0.0030 | 0.0031 | 0.0033 | 0.0038 | 0.0048 | 0.0059 | 57% |
| Al–O | 1.870 | 1 | 0.0030 | 0.0031 | 0.0033 | 0.0038 | 0.0048 | 0.0059 | 54% |
| Al–O | 1.872 | 1 | 0.0030 | 0.0031 | 0.0034 | 0.0039 | 0.0048 | 0.0060 | 54% |
| Al–O | 1.875 | 1 | 0.0031 | 0.0032 | 0.0034 | 0.0039 | 0.0049 | 0.0061 | 55% |
| Al–O | 1.882 | 1 | 0.0032 | 0.0033 | 0.0036 | 0.0042 | 0.0054 | 0.0067 | 55% |
| Al–O | 1.886 | 1 | 0.0031 | 0.0032 | 0.0035 | 0.0040 | 0.0050 | 0.0062 | 51% |
| Al–O | 1.898 | 1 | 0.0034 | 0.0034 | 0.0037 | 0.0044 | 0.0056 | 0.0070 | 50% |
| Al–O | 1.904 | 1 | 0.0032 | 0.0033 | 0.0035 | 0.0041 | 0.0052 | 0.0064 | 48% |
| Al–O | 1.905 | 1 | 0.0034 | 0.0035 | 0.0038 | 0.0045 | 0.0058 | 0.0072 | 49% |
| Al–O | 1.910 | 1 | 0.0032 | 0.0033 | 0.0036 | 0.0042 | 0.0053 | 0.0066 | 50% |
| Al–O | 1.913 | 1 | 0.0034 | 0.0035 | 0.0039 | 0.0047 | 0.0060 | 0.0075 | 46% |
| Al–O | 1.913 | 1 | 0.0035 | 0.0036 | 0.0040 | 0.0047 | 0.0060 | 0.0076 | 47% |
| Al–O | 1.918 | 1 | 0.0035 | 0.0036 | 0.0040 | 0.0047 | 0.0060 | 0.0076 | 45% |
| Al–O | 1.932 | 1 | 0.0040 | 0.0042 | 0.0049 | 0.0060 | 0.0080 | 0.0102 | 47% |
| Al–O | 1.943 | 1 | 0.0037 | 0.0038 | 0.0044 | 0.0053 | 0.0069 | 0.0088 | 44% |
| Al–O | 1.947 | 1 | 0.0038 | 0.0039 | 0.0045 | 0.0054 | 0.0072 | 0.0090 | 41% |
| Al–O | 1.956 | 1 | 0.0039 | 0.0040 | 0.0047 | 0.0058 | 0.0077 | 0.0097 | 40% |
| Al–O | 1.966 | 1 | 0.0038 | 0.0039 | 0.0045 | 0.0054 | 0.0072 | 0.0091 | 37% |
| Al–O | 1.971 | 1 | 0.0041 | 0.0043 | 0.0050 | 0.0062 | 0.0083 | 0.0106 | 36% |
| Al–O | 2.016 | 1 | 0.0047 | 0.0052 | 0.0067 | 0.0087 | 0.0120 | 0.0155 | 20% |
| Zn–O | 1.975 | 1 | 0.0025 | 0.0027 | 0.0035 | 0.0045 | 0.0061 | 0.0078 | 55% |
| Zn–O | 1.983 | 1 | 0.0025 | 0.0027 | 0.0034 | 0.0043 | 0.0058 | 0.0074 | 59% |
| Zn–O | 1.996 | 1 | 0.0028 | 0.0030 | 0.0036 | 0.0045 | 0.0060 | 0.0077 | 48% |
| Zn–O | 2.002 | 1 | 0.0029 | 0.0032 | 0.0042 | 0.0054 | 0.0074 | 0.0094 | 54% |
| Zn–O | 2.008 | 1 | 0.0031 | 0.0036 | 0.0047 | 0.0062 | 0.0085 | 0.0110 | 46% |
| Zn–O | 2.012 | 1 | 0.0029 | 0.0032 | 0.0040 | 0.0050 | 0.0068 | 0.0087 | 48% |
| Zn–O | 2.041 | 1 | 0.0030 | 0.0035 | 0.0050 | 0.0067 | 0.0093 | 0.0121 | 49% |
| Zn–O | 2.041 | 1 | 0.0029 | 0.0033 | 0.0045 | 0.0059 | 0.0082 | 0.0105 | 52% |
| Zn–O | 2.205 | 1 | 0.0057 | 0.0070 | 0.0105 | 0.0145 | 0.0210 | 0.0276 | 17% |
| Zn–O | 2.229 | 1 | 0.0058 | 0.0075 | 0.0115 | 0.0161 | 0.0233 | 0.0307 | 19% |
| Zn–O | 2.414 | 1 | 0.0075 | 0.0106 | 0.0174 | 0.0248 | 0.0364 | 0.0481 | −12% |
| Zn–O | 2.462 | 1 | 0.0077 | 0.0110 | 0.0181 | 0.0259 | 0.0380 | 0.0502 | −13% |
| W–O | 1.729 | 1 | 0.0013 | 0.0013 | 0.0013 | 0.0013 | 0.0015 | 0.0017 | 86% |
| W–O | 1.732 | 1 | 0.0012 | 0.0012 | 0.0012 | 0.0013 | 0.0014 | 0.0016 | 85% |
| W–O | 1.734 | 1 | 0.0013 | 0.0013 | 0.0013 | 0.0014 | 0.0015 | 0.0017 | 86% |
| W–O | 1.739 | 1 | 0.0012 | 0.0012 | 0.0012 | 0.0012 | 0.0014 | 0.0015 | 83% |
| W–O | 1.755 | 1 | 0.0013 | 0.0013 | 0.0014 | 0.0015 | 0.0017 | 0.0019 | 82% |
| W–O | 1.759 | 1 | 0.0013 | 0.0013 | 0.0014 | 0.0014 | 0.0016 | 0.0019 | 82% |
| W–O | 1.764 | 1 | 0.0013 | 0.0013 | 0.0013 | 0.0014 | 0.0015 | 0.0017 | 84% |
| W–O | 1.776 | 1 | 0.0014 | 0.0014 | 0.0014 | 0.0015 | 0.0017 | 0.0019 | 85% |
| W–O | 1.802 | 1 | 0.0015 | 0.0015 | 0.0016 | 0.0017 | 0.0020 | 0.0023 | 81% |
| W–O | 1.838 | 1 | 0.0016 | 0.0016 | 0.0017 | 0.0019 | 0.0023 | 0.0028 | 78% |
| W–O | 1.869 | 1 | 0.0017 | 0.0018 | 0.0019 | 0.0021 | 0.0026 | 0.0031 | 72% |
| W–O | 1.894 | 1 | 0.0017 | 0.0018 | 0.0019 | 0.0021 | 0.0026 | 0.0032 | 71% |
| W–O | 1.895 | 1 | 0.0017 | 0.0018 | 0.0019 | 0.0022 | 0.0027 | 0.0033 | 71% |
| W–O | 1.895 | 1 | 0.0021 | 0.0022 | 0.0026 | 0.0032 | 0.0041 | 0.0052 | 63% |
| W–O | 1.901 | 1 | 0.0018 | 0.0019 | 0.0021 | 0.0024 | 0.0030 | 0.0037 | 70% |
| W–O | 1.914 | 1 | 0.0018 | 0.0019 | 0.0021 | 0.0023 | 0.0029 | 0.0036 | 68% |
| W–O | 1.915 | 1 | 0.0022 | 0.0023 | 0.0027 | 0.0033 | 0.0044 | 0.0055 | 61% |
| W–O | 1.924 | 1 | 0.0019 | 0.0020 | 0.0023 | 0.0026 | 0.0033 | 0.0041 | 65% |
| W–O | 1.945 | 1 | 0.0019 | 0.0019 | 0.0021 | 0.0024 | 0.0030 | 0.0037 | 71% |
| W–O | 1.948 | 1 | 0.0020 | 0.0021 | 0.0024 | 0.0028 | 0.0036 | 0.0045 | 64% |
| W–O | 1.951 | 1 | 0.0020 | 0.0020 | 0.0023 | 0.0027 | 0.0034 | 0.0042 | 65% |
| W–O | 1.953 | 1 | 0.0022 | 0.0024 | 0.0029 | 0.0036 | 0.0048 | 0.0061 | 56% |
| W–O | 1.953 | 1 | 0.0020 | 0.0021 | 0.0025 | 0.0029 | 0.0038 | 0.0047 | 65% |
| W–O | 1.954 | 1 | 0.0022 | 0.0024 | 0.0029 | 0.0036 | 0.0048 | 0.0060 | 53% |
| W–O | 1.985 | 1 | 0.0022 | 0.0023 | 0.0026 | 0.0030 | 0.0039 | 0.0049 | 62% |
| W–O | 2.025 | 1 | 0.0026 | 0.0028 | 0.0035 | 0.0043 | 0.0059 | 0.0075 | 49% |
| W–O | 2.036 | 1 | 0.0026 | 0.0029 | 0.0035 | 0.0044 | 0.0060 | 0.0076 | 48% |
| W–O | 2.047 | 1 | 0.0026 | 0.0029 | 0.0037 | 0.0046 | 0.0063 | 0.0081 | 46% |
| W–O | 2.053 | 1 | 0.0027 | 0.0031 | 0.0039 | 0.0050 | 0.0068 | 0.0087 | 39% |
| W–O | 2.079 | 1 | 0.0024 | 0.0026 | 0.0032 | 0.0039 | 0.0052 | 0.0067 | 47% |
| W–O | 2.103 | 1 | 0.0028 | 0.0030 | 0.0037 | 0.0047 | 0.0063 | 0.0081 | 52% |
| W–O | 2.153 | 1 | 0.0026 | 0.0028 | 0.0035 | 0.0044 | 0.0060 | 0.0077 | 46% |
| W–O | 2.158 | 1 | 0.0030 | 0.0033 | 0.0042 | 0.0053 | 0.0073 | 0.0094 | 39% |
| W–O | 2.174 | 1 | 0.0030 | 0.0033 | 0.0041 | 0.0053 | 0.0073 | 0.0094 | 40% |
| W–O | 2.186 | 1 | 0.0031 | 0.0034 | 0.0043 | 0.0055 | 0.0075 | 0.0097 | 46% |
| W–O | 2.272 | 1 | 0.0031 | 0.0033 | 0.0040 | 0.0051 | 0.0069 | 0.0089 | 39% |

Where a shell is narrow, a measurement sees its thermal σ² and the static variance of its lengths added together. By kind, and split at any gap of over 0.2 Å, these are:

| Pair | Contacts in the primitive cell | Mean length (Å) | Static variance (Å²) | Thermal σ² at 20 K (Å²) | At 300 K | Range of lengths (Å) | Range of σ² at 300 K |
| --- | --- | --- | --- | --- | --- | --- | --- |
| Al–O | 24 | 1.902 | 0.0024 | 0.0034 | 0.0046 | 1.814 to 2.016 | 0.0030 to 0.0087 |
| Zn–O | 12 | 2.114 | 0.0273 | 0.0041 | 0.0103 | 1.975 to 2.462 | 0.0043 to 0.0259 |
| W–O | 36 | 1.939 | 0.0207 | 0.0020 | 0.0030 | 1.729 to 2.272 | 0.0012 to 0.0055 |

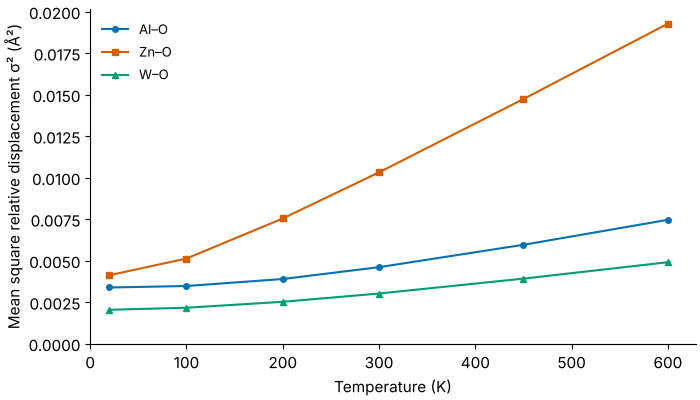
The mean σ² of each kind of near contact in S4. A stiff bond has a small value that rises slowly.

#### Pair distribution

Every pair within 13.5 Å adds a Gaussian of variance σ² at its distance. With ρᵢⱼ(r) the pairs of two elements per Å and per atom, each counted from both of its atoms, ρ the atoms per Å³ and w an element's weight, G(r) = Σ wᵢ·wⱼ·ρᵢⱼ(r)/(⟨w⟩²·r) − 4πr·ρ. Here ρ = 1/11.644. For X-rays w is taken as the atomic number, and for neutrons it is the natural element's scattering length in pymatgen's table. At 300 K, in 1/Å²:

| r (Å) | X-rays | neutrons |
| --- | --- | --- |
| 1.20 | −1.30 | −1.30 |
| 1.30 | −1.40 | −1.40 |
| 1.40 | −1.51 | −1.51 |
| 1.50 | −1.62 | −1.62 |
| 1.60 | −1.72 | −1.72 |
| 1.70 | 0.00 | −0.56 |
| 1.80 | 1.14 | 1.01 |
| 1.90 | 3.04 | 3.30 |
| 2.00 | 1.65 | 1.91 |
| 2.10 | −0.23 | −0.37 |
| 2.20 | −1.25 | −1.45 |
| 2.30 | −2.04 | −2.00 |
| 2.40 | −2.35 | −1.63 |
| 2.50 | −2.30 | −0.14 |
| 2.60 | −2.18 | 1.47 |
| 2.70 | −1.84 | 3.78 |
| 2.80 | −1.60 | 4.01 |
| 2.90 | −2.27 | 1.46 |
| 3.00 | −2.19 | −0.82 |
| 3.10 | 0.09 | −1.45 |
| 3.20 | 4.76 | −1.32 |
| 3.30 | 3.84 | −1.11 |
| 3.40 | 0.81 | −0.76 |
| 3.50 | 1.33 | −0.63 |
| 3.60 | 0.08 | −0.99 |
| 3.70 | 1.08 | −0.17 |
| 3.80 | 0.48 | 0.63 |
| 3.90 | −1.61 | −0.33 |
| 4.00 | −2.66 | −1.67 |
| 4.10 | −2.56 | −2.02 |
| 4.20 | −1.82 | −1.40 |
| 4.30 | 0.44 | 0.05 |
| 4.40 | 3.99 | 1.06 |
| 4.50 | 3.12 | 0.68 |
| 4.60 | 0.31 | 0.82 |
| 4.70 | −1.44 | 2.15 |
| 4.80 | −2.35 | 2.87 |
| 4.90 | −2.73 | 1.93 |
| 5.00 | −2.54 | 0.54 |
| 5.10 | −1.32 | −0.33 |
| 5.20 | 1.22 | −0.59 |
| 5.30 | 3.96 | −0.59 |
| 5.40 | 3.38 | −0.55 |
| 5.50 | 1.37 | −0.44 |
| 5.60 | 0.43 | −0.27 |
| 5.70 | 0.62 | −0.70 |
| 5.80 | −0.92 | −1.32 |
| 5.90 | −1.33 | −1.32 |
| 6.00 | −1.56 | −1.14 |
| 6.10 | −1.95 | −0.71 |
| 6.20 | −0.97 | −0.01 |
| 6.30 | 0.07 | 0.25 |
| 6.40 | −0.49 | 0.02 |
| 6.50 | −0.35 | −0.06 |
| 6.60 | 0.11 | 0.09 |
| 6.70 | −0.39 | 0.26 |
| 6.80 | −0.03 | 0.25 |
| 6.90 | −0.67 | −0.04 |
| 7.00 | −0.75 | 0.02 |
| 7.10 | 0.02 | 0.44 |
| 7.20 | 1.42 | 1.83 |
| 7.30 | 5.49 | 3.72 |
| 7.40 | 7.16 | 3.53 |
| 7.50 | 3.74 | 1.17 |
| 7.60 | −0.50 | −1.10 |
| 7.70 | −1.83 | −2.22 |
| 7.80 | −2.24 | −2.43 |
| 7.90 | −2.10 | −2.40 |
| 8.00 | −2.34 | −2.48 |

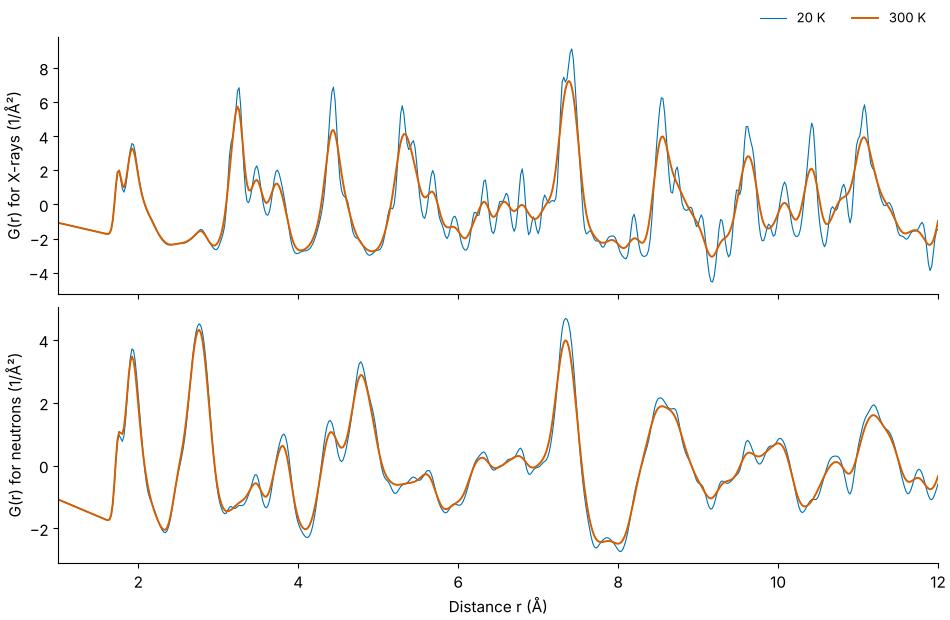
The reduced pair distribution function of S4 at 20 and 300 K, weighted for X-rays and for neutrons. The peaks' widths come from harmonic vibration alone, with no instrument's blur.

#### Kinetic energies and isotopes

An atom's kinetic energy K is half of its share of every mode's energy, and its mean force constant is its mass times its mean square angular frequency. K exceeds the classical 3kT/2 by an amount that, when hot, goes as the force constant over the mass, so among one element's sites the stiffest draws the heavy isotopes most. Modes too soft to count elsewhere are given their classical energy here. For a nominal isotope one unit heavier than the element's mean mass m, whether or not it has one, ln β = (K/kT − 3/2)/(m + 1), to first order in the mass. For the first site below at 300 K that is (58.514/25.852 − 1.5)/(16.00 + 1) = 44.91×10⁻³. Between two phases at equilibrium the difference of their 1000 ln β is the vibrational part of the fractionation, per thousand. In the heaviest elements the nucleus's size matters more.

| Element | Atoms | Nearest neighbour (Å) | K at 20 K (meV) | K at 300 K | K at 600 K | Force constant (N/m) | 1000 ln β at 300 K | At 600 K |
| --- | --- | --- | --- | --- | --- | --- | --- | --- |
| O | 1 | 1.833 | 47.894 | 58.514 | 88.539 | 291 | 44.91 | 12.50 |
| O | 1 | 1.764 | 48.297 | 60.558 | 90.207 | 343 | 49.56 | 14.39 |
| O | 1 | 1.857 | 49.682 | 59.345 | 88.942 | 301 | 46.80 | 12.95 |
| O | 1 | 1.872 | 48.498 | 58.770 | 88.669 | 294 | 45.49 | 12.64 |
| O | 1 | 1.869 | 47.010 | 57.856 | 88.163 | 281 | 43.41 | 12.07 |
| O | 1 | 1.882 | 47.302 | 58.055 | 88.270 | 284 | 43.87 | 12.19 |
| O | 1 | 1.951 | 47.859 | 58.263 | 88.317 | 284 | 44.34 | 12.24 |
| O | 1 | 1.895 | 46.858 | 57.949 | 88.183 | 281 | 43.62 | 12.09 |
| O | 1 | 1.953 | 45.963 | 57.007 | 87.585 | 264 | 41.48 | 11.41 |
| O | 1 | 1.838 | 46.132 | 57.831 | 88.244 | 284 | 43.36 | 12.16 |
| O | 1 | 1.802 | 46.791 | 58.280 | 88.510 | 291 | 44.38 | 12.46 |
| O | 1 | 1.954 | 46.592 | 57.409 | 87.816 | 270 | 42.40 | 11.67 |
| O | 1 | 1.886 | 46.651 | 57.224 | 87.701 | 267 | 41.97 | 11.54 |
| O | 1 | 1.814 | 47.949 | 58.305 | 88.367 | 286 | 44.43 | 12.30 |
| O | 1 | 1.898 | 46.113 | 56.791 | 87.438 | 260 | 40.99 | 11.24 |
| O | 1 | 1.904 | 48.762 | 58.198 | 88.175 | 279 | 44.19 | 12.08 |
| O | 1 | 1.776 | 48.197 | 59.965 | 89.711 | 327 | 48.21 | 13.83 |
| O | 1 | 1.870 | 47.559 | 58.002 | 88.187 | 281 | 43.75 | 12.10 |
| O | 1 | 1.729 | 43.796 | 58.162 | 88.881 | 307 | 44.11 | 12.89 |
| O | 1 | 1.732 | 44.288 | 58.682 | 89.285 | 320 | 45.29 | 13.34 |
| O | 1 | 1.739 | 43.933 | 58.830 | 89.447 | 325 | 45.63 | 13.53 |
| O | 1 | 1.734 | 44.314 | 58.243 | 88.867 | 306 | 44.29 | 12.87 |
| O | 1 | 1.755 | 43.522 | 57.807 | 88.631 | 300 | 43.30 | 12.60 |
| O | 1 | 1.759 | 43.915 | 58.186 | 88.886 | 308 | 44.16 | 12.89 |
| O | 1 | 2.016 | 45.385 | 55.912 | 86.848 | 243 | 38.99 | 10.57 |
| O | 1 | 2.047 | 46.163 | 56.420 | 87.138 | 251 | 40.14 | 10.90 |
| Al | 1 | 1.814 | 39.581 | 52.936 | 85.227 | 338 | 19.57 | 5.30 |
| Al | 1 | 1.826 | 37.619 | 51.259 | 84.223 | 292 | 17.25 | 4.61 |
| Al | 1 | 1.846 | 37.220 | 51.046 | 84.106 | 287 | 16.96 | 4.53 |
| Al | 1 | 1.857 | 38.137 | 51.516 | 84.360 | 298 | 17.61 | 4.70 |
| Zn | 1 | 1.975 | 16.247 | 41.463 | 78.933 | 144 | 1.56 | 0.40 |
| Zn | 1 | 1.983 | 16.237 | 41.473 | 78.939 | 145 | 1.57 | 0.40 |
| W | 1 | 1.755 | 18.192 | 43.248 | 79.992 | 736 | 0.94 | 0.25 |
| W | 1 | 1.759 | 18.801 | 43.603 | 80.207 | 804 | 1.01 | 0.28 |
| W | 1 | 1.732 | 18.167 | 43.298 | 80.031 | 750 | 0.95 | 0.26 |
| W | 1 | 1.729 | 18.059 | 43.261 | 80.013 | 745 | 0.94 | 0.26 |
| W | 1 | 1.734 | 18.774 | 43.783 | 80.334 | 847 | 1.05 | 0.29 |
| W | 1 | 1.739 | 19.474 | 44.009 | 80.447 | 880 | 1.09 | 0.30 |

### Limits

As a test, six supercells were drawn from the harmonic phonons' own distribution of displacements, with zero-point motion. This is the rms force that the harmonic constants miss in them, as a share of the whole, at the first of 100, 300 and 600 K where it passes 40%. The test's supercell is smaller than the phonons', and has harmonic constants of its own. A large share need not shift an element's mean frequency much.

| T (K) | All atoms of S4 | O | Al | Zn | W |
| --- | --- | --- | --- | --- | --- |
| 600 | 32% | 30% | 38% | 45% | 32% |

The motion is harmonic, so the peaks are symmetric. These values have no error bar of their own. For Zn in S4 45% of the rms force isn't harmonic at 600 K, so that element's motion is rough from there. No separate long-range electric term is added to the phonons, so the splitting of longitudinal from transverse optical modes is missing at Γ and rough near it.

## Optical properties of Al2ZnW3O13 in polymorph S4

It is one ordered structure, in space group P1.

#### Set-up

The cell has 38 atoms, and these vectors in Å, which fix the axes x, y and z and all fractional coordinates: a₁ = (7.3012, 0.0031, -0.0310); a₂ = (3.5941, 6.4503, -0.0068); a₃ = (1.6677, 0.9254, 9.3950). The ground state is that of r²SCAN+rVV10 in VASP, at 600 eV on a 3×3×2 mesh, with 276 valence electrons.

```
       N       E                     dE             d eps       ncg     rms          rms(c)
DAV:   1    -0.607700644604E+03   -0.60770E+03   -0.10043E+01  5808   0.246E+01    0.102E+02
DAV:   2    -0.607525795404E+03    0.17485E+00   -0.93329E-01  6024   0.212E+01    0.640E+01
DAV:   3    -0.607545521058E+03   -0.19726E-01   -0.21831E-01  6456   0.110E+01    0.144E+00
DAV:   4    -0.607530079788E+03    0.15441E-01   -0.56104E-02  6584   0.538E+00    0.722E-01
DAV:   5    -0.607530311811E+03   -0.23202E-03   -0.17514E-02  6280   0.636E-01    0.968E-01
DAV:   6    -0.607530305974E+03    0.58376E-05   -0.11927E-03  6368   0.417E-01    0.214E-01
DAV:   7    -0.607530525384E+03   -0.21941E-03   -0.56128E-04  5840   0.124E-01    0.632E-02
DAV:   8    -0.607530533613E+03   -0.82289E-05   -0.74232E-05  4424   0.101E-01
   1 F= -.60753053E+03 E0= -.60753053E+03  d E =-.183371E-67
```

Its density was then held while many empty bands were found on other meshes. ε₂ is the sum of the squared dipoles of all the vertical transitions at each energy, integrated by tetrahedra, and ε₁ follows from it by the Kramers–Kronig relation. This treats electrons and holes as independent, so it has no excitons, no local fields and no transitions that need a phonon. These are the optical run's main settings.

```
ENCUT = 600
NBANDS = 273
ISMEAR = -5
SIGMA = 0.03
METAGGA = R2SCAN
LUSE_VDW = True
BPARAM = 11.95
CPARAM = 0.0093
ICHARG = 11
LOPTICS = True
OMEGAMAX = 120
NEDOS = 12001
CSHIFT = 1e-06
```

#### Convergence

On the 3×3×2 mesh VASP's real part begins with the static tensor:

```
  frequency dependent      REAL DIELECTRIC FUNCTION (independent particle, no local field effects) density-density
     E(ev)        X           Y           Z          XY          YZ          ZX
    0.000000    4.696796    4.466233    4.762202   -0.117623   -0.006657    0.046832
```

On the 4×4×3 mesh VASP's real part begins with the static tensor:

```
  frequency dependent      REAL DIELECTRIC FUNCTION (independent particle, no local field effects) density-density
     E(ev)        X           Y           Z          XY          YZ          ZX
    0.000000    4.707441    4.478617    4.772575   -0.118570   -0.008280    0.045171
```

| Mesh | Distinct points | Bands | Complete to (eV) | Least direct gap (eV) | ε₁(0) along x | Along y | Along z | Mean |
| --- | --- | --- | --- | --- | --- | --- | --- | --- |
| 3×3×2 | 10 | 280 | 25.79 | 3.325 | 4.697 | 4.466 | 4.762 | 4.642 |
| 4×4×3 | 26 | 288 | 26.49 | 3.291 | 4.707 | 4.479 | 4.773 | 4.653 |

A run is complete up to its top band's lowest level, measured from the valence top. VASP rounds the number of bands up to suit its processors, so two meshes can have unlike numbers. The finer mesh is the one used from here on. As a check, the static limit was also summed directly from the dipoles at the mesh's points, as ε = 1 + (8π e²/V) Σ w r²/ΔE, where r² is the squared dipole as a mean over x, y and z, with e² = 14.400 eV Å, V = 442.63 Å³ and w each point's weight with its spins. That gives 4.649, against 4.653 from VASP. Up to 23 eV, where both runs are complete, this sum is 4.502 on the coarser mesh and 4.502 on the finer. The table shows how this sum and the oscillator strengths build up with the transitions' energy.

| Up to (eV) | ε₁(0) so far | Electrons' worth of strength |
| --- | --- | --- |
| 4 | 1.120 | 0.53 |
| 5 | 1.680 | 4.27 |
| 6 | 2.384 | 11.05 |
| 7 | 2.741 | 15.79 |
| 8 | 2.946 | 19.48 |
| 9 | 3.169 | 24.68 |
| 10 | 3.426 | 32.15 |
| 11 | 3.631 | 39.35 |
| 12 | 3.770 | 45.25 |
| 14 | 3.970 | 56.01 |
| 16 | 4.128 | 67.38 |
| 18 | 4.265 | 80.10 |
| 20 | 4.379 | 93.30 |
| 22 | 4.466 | 105.62 |
| 24 | 4.526 | 115.65 |
| 26 | 4.563 | 123.03 |
| 28 | 4.588 | 128.89 |
| 30 | 4.599 | 131.86 |
| all | 4.649 | 162.94 |

A complete set of bands would give about the cell's 276 electrons, so 113 are missing, all in transitions above 26.49 eV. One electron's strength at the energy ΔE adds (4π e² ħ²/mV)/ΔE² = 3.12 eV²/ΔE² to the static permittivity. So the permittivity here is too low, by at most 113 × 3.12/26.49² = 0.50, and by less as far as those transitions lie higher.

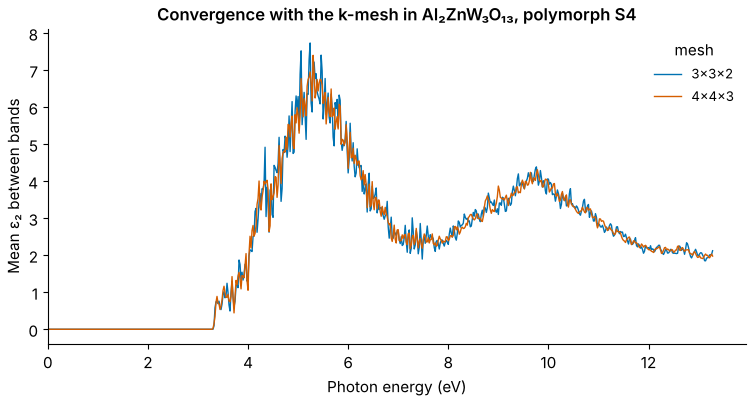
The mean ε₂ of transitions between bands on each k-mesh, as calculated, with no shift and no further smoothing.

#### The gap

The band edges were sought on the finer mesh and in a further run at the held density, at Γ and at the band edges' own points. These are VASP's levels in eV round the gap, where the edges and the least direct gap lie.

```
 k-point     2 :       0.5000    0.0000    0.0000
  band No.  band energies     occupation
    137       3.2762      2.00000
    138       3.3389      2.00000
    139       6.6301      0.00000
    140       6.7789      0.00000
 k-point     3 :       0.0000    0.5000    0.3333
  band No.  band energies     occupation
    137       3.1750      2.00000
    138       3.2492      2.00000
    139       6.5971      0.00000
    140       6.8166      0.00000
 k-point     1 :      -0.2500    0.2500    0.0000
  band No.  band energies     occupation
    137       3.2359      2.00000
    138       3.3141      2.00000
    139       6.6050      0.00000
    140       6.8091      0.00000
```

So r²SCAN+rVV10 has the valence top at (0.5, 0, 0) and the conduction bottom at (0, 0.5, 0.333), and its gap is 6.5971 − 3.3389 = 3.258 eV. The least direct gap is 3.291 eV, at (-0.25, 0.25, 0).

A semilocal functional tends to make gaps too narrow, so the levels were calculated again in the hybrid HSE06. A gap needs fewer k-points than a spectrum does. It was run at 500 eV on a 2×2×2 mesh, with the band edges' own points added at no weight where the mesh lacks them. r²SCAN was run first with the same settings and no rVV10, to give the starting orbitals and a gap to compare with.

```
 k-point     2 :       0.5000    0.0000    0.0000
  band No.  band energies     occupation
    137       3.2899      2.00000
    138       3.3516      2.00000
    139       6.6455      0.00000
    140       6.7946      0.00000
 k-point     7 :       0.0000    0.5000    0.5000
  band No.  band energies     occupation
    137       3.1979      2.00000
    138       3.2587      2.00000
    139       6.6128      0.00000
    140       6.8300      0.00000
```

Its gap is 6.6128 − 3.3516 = 3.261 eV, and its least direct gap among these few points 3.294 eV. The hybrid then took these settings and cycles.

```
ENCUT = 500
NBANDS = 160
GGA = PE
LHFCALC = True
HFSCREEN = 0.20787
PRECFOCK = Fast
```

```
       N       E                     dE             d eps       ncg     rms          rms(c)
DAV:   1    -0.389740793051E+03   -0.38974E+03   -0.63872E+00  4336   0.447E+01    0.143E+02
DAV:   2    -0.389771254250E+03   -0.30461E-01   -0.88051E-01  4864   0.723E+00    0.140E+02
DAV:   3    -0.389722768356E+03    0.48486E-01   -0.98655E-02  4320   0.349E+00    0.118E+02
DAV:   4    -0.389711050530E+03    0.11718E-01   -0.37952E-02  4976   0.122E+00    0.914E+01
DAV:   5    -0.389706104597E+03    0.49459E-02   -0.10759E-02  4816   0.509E-01    0.685E+01
DAV:   6    -0.389704495431E+03    0.16092E-02   -0.30329E-03  2736   0.342E-01    0.513E+01
DAV:   7    -0.389703950112E+03    0.54532E-03   -0.17411E-03  2224   0.254E-01    0.384E+01
DAV:   8    -0.389703723045E+03    0.22707E-03   -0.10038E-03  1872   0.187E-01
   1 F= -.38970372E+03 E0= -.38970372E+03  d E =-.511805E-17
```

These are its levels at every point that was run.

```
 k-point     1 :       0.0000    0.0000    0.0000
  band No.  band energies     occupation
    137       2.3948      2.00000
    138       2.5218      2.00000
    139       6.9299      0.00000
    140       7.1442      0.00000
 k-point     2 :       0.5000    0.0000    0.0000
  band No.  band energies     occupation
    137       2.5196      2.00000
    138       2.5805      2.00000
    139       6.9498      0.00000
    140       7.1174      0.00000
 k-point     3 :       0.0000    0.5000    0.0000
  band No.  band energies     occupation
    137       2.4265      2.00000
    138       2.4928      2.00000
    139       6.9136      0.00000
    140       7.1705      0.00000
 k-point     4 :       0.5000    0.5000    0.0000
  band No.  band energies     occupation
    137       2.4368      2.00000
    138       2.4818      2.00000
    139       6.9761      0.00000
    140       7.1160      0.00000
 k-point     5 :       0.0000    0.0000    0.5000
  band No.  band energies     occupation
    137       2.3884      2.00000
    138       2.4793      2.00000
    139       6.9380      0.00000
    140       7.1299      0.00000
 k-point     6 :       0.5000    0.0000    0.5000
  band No.  band energies     occupation
    137       2.4898      2.00000
    138       2.5572      2.00000
    139       6.9527      0.00000
    140       7.1216      0.00000
 k-point     7 :       0.0000    0.5000    0.5000
  band No.  band energies     occupation
    137       2.4172      2.00000
    138       2.4877      2.00000
    139       6.9094      0.00000
    140       7.1649      0.00000
 k-point     8 :       0.5000    0.5000    0.5000
  band No.  band energies     occupation
    137       2.4299      2.00000
    138       2.5299      2.00000
    139       6.9851      0.00000
    140       7.1178      0.00000
 k-point     9 :       0.0000    0.5000    0.3333
  band No.  band energies     occupation
    137       2.4162      2.00000
    138       2.4893      2.00000
    139       6.9105      0.00000
    140       7.1663      0.00000
```

The valence top lies at (0.5, 0, 0) and the conduction bottom at (0, 0.5, 0.5), so the gap is 6.9094 − 2.5805 = 4.329 eV. Among these points the least direct gap is 4.369 eV, at (0.5, 0, 0). At the same settings the hybrid thus changes the gap by +1.068 eV. Those settings, with no rVV10, a lower cutoff and fewer points, take the gap from r²SCAN+rVV10's 3.258 to 3.261 eV, which no error bar here covers. Against the gap of the spectrum's own bands, HSE06's lies 4.3289 − 3.2582 = 1.0707 eV higher. Moving all their empty levels up by that puts their least direct gap at 3.291 + 1.071 = 4.36 eV.

For an error bar both were run again on a 2×2×1 mesh. First r²SCAN, then HSE06:

```
 k-point     2 :       0.5000    0.0000    0.0000
  band No.  band energies     occupation
    137       3.2921      2.00000
    138       3.3525      2.00000
    139       6.6443      0.00000
    140       6.7948      0.00000
 k-point     5 :       0.0000    0.5000    0.3333
  band No.  band energies     occupation
    137       3.1909      2.00000
    138       3.2634      2.00000
    139       6.6123      0.00000
    140       6.8321      0.00000
```

```
 k-point     2 :       0.5000    0.0000    0.0000
  band No.  band energies     occupation
    137       2.5172      2.00000
    138       2.5777      2.00000
    139       6.9509      0.00000
    140       7.1190      0.00000
 k-point     5 :       0.0000    0.5000    0.3333
  band No.  band energies     occupation
    137       2.4193      2.00000
    138       2.4923      2.00000
    139       6.9094      0.00000
    140       7.1665      0.00000
```

Here the gaps are 6.6123 − 3.3525 = 3.260 eV and 6.9094 − 2.5777 = 4.332 eV, so the hybrid's change is +1.072 eV. HSE06's gaps on the two meshes differ by |4.3289 − 4.3317| = 0.0028 eV.

Heavy atoms' orbitals make up part of the band edges, so r²SCAN was also run with spinors and spin–orbit coupling, self-consistently on a 2×2×2 mesh with the band edges' own points added. Without the coupling it gave edges that are already printed above. These are the edges with it, where each level holds one electron.

```
 k-point     2 :       0.5000    0.0000    0.0000
  band No.  band energies     occupation
    273       3.2874      1.00000
    274       3.2874      1.00000
    275       3.3539      1.00000
    276       3.3539      1.00000
    277       6.5854      0.00000
    278       6.5854      0.00000
    279       6.7418      0.00000
    280       6.7418      0.00000
 k-point     9 :       0.0000    0.5000    0.3333
  band No.  band energies     occupation
    273       3.1846      1.00000
    274       3.1997      1.00000
    275       3.2628      1.00000
    276       3.2693      1.00000
    277       6.5599      0.00000
    278       6.5637      0.00000
    279       6.7686      0.00000
    280       6.7746      0.00000
```

The gap goes from 6.6128 − 3.3516 = 3.261 eV to 6.5599 − 3.3539 = 3.206 eV, a change of -0.055 eV. Added to HSE06's gap, that gives 4.27 eV. The spectrum below leaves the coupling out.

#### Which transitions are allowed

A transition's oscillator strength along an axis is f = ΔE |r|² / (ħ²/2m), with r the dipole between its two states, read from VASP's file WAVEDER. It is added up over degenerate levels, for one spin. ħ²/2m is 3.810 eV Å². Here and below, physical constants are CODATA's. V1 is the highest filled band and C1 the lowest empty one. Here a transition counts as allowed if f reaches 0.05 along some axis, as forbidden if it stays under 0.001, and as weak in between. These are the lowest at the points of the further run, among those from at most the 11 highest filled bands to at most the 7 lowest empty ones, with r²SCAN+rVV10's own energies.

At (-0.25, 0.25, 0):

| ΔE (eV) | From | To | r² along x, y, z (Å²) | f along x | f along y | f along z | Kind |
| --- | --- | --- | --- | --- | --- | --- | --- |
| 3.291 | V1 (O p 84% and Zn d 10%) | C1 (W d 74% and O p 22%) | 0.0022, 0.0035, 0.0013 | 0.0019 | 0.0030 | 0.0011 | weak |
| 3.369 | V2 (O p 95%) | C1 (W d 74% and O p 22%) | 0.0241, 0.0104, 0.0575 | 0.0213 | 0.0092 | 0.0509 | allowed |
| 3.484 | V3 (O p 94%) | C1 (W d 74% and O p 22%) | 0.0394, 0.0258, 0.0239 | 0.0360 | 0.0236 | 0.0219 | weak |
| 3.495 | V1 (O p 84% and Zn d 10%) | C2 (W d 73% and O p 23%) | 0.0056, 0.0122, 0.0033 | 0.0051 | 0.0112 | 0.0030 | weak |
| 3.550 | V4 (O p 89%) | C1 (W d 74% and O p 22%) | 0.0058, 0.0055, 0.0032 | 0.0054 | 0.0052 | 0.0030 | weak |
| 3.573 | V2 (O p 95%) | C2 (W d 73% and O p 23%) | 0.0242, 0.0154, 0.0175 | 0.0227 | 0.0145 | 0.0164 | weak |
| 3.643 | V5 (O p 92%) | C1 (W d 74% and O p 22%) | 0.0060, 0.0134, 0.0076 | 0.0057 | 0.0128 | 0.0073 | weak |
| 3.688 | V3 (O p 94%) | C2 (W d 73% and O p 23%) | 0.0103, 0.0071, 0.0193 | 0.0099 | 0.0069 | 0.0187 | weak |
| 3.714 | V6 (O p 94%) | C1 (W d 74% and O p 22%) | 0.0170, 0.0086, 0.0274 | 0.0166 | 0.0083 | 0.0267 | weak |
| 3.738 | V1 (O p 84% and Zn d 10%) | C3 (W d 72% and O p 23%) | 0.0050, 0.0004, 0.0007 | 0.0049 | 0.0004 | 0.0007 | weak |
| 3.754 | V4 (O p 89%) | C2 (W d 73% and O p 23%) | 0.0045, 0.0054, 0.0036 | 0.0045 | 0.0053 | 0.0035 | weak |
| 3.757 | V7 (O p 92%) | C1 (W d 74% and O p 22%) | 0.0109, 0.0027, 0.0245 | 0.0107 | 0.0027 | 0.0242 | weak |

At (0.5, 0, 0):

| ΔE (eV) | From | To | r² along x, y, z (Å²) | f along x | f along y | f along z | Kind |
| --- | --- | --- | --- | --- | --- | --- | --- |
| 3.291 | V1 (O p 87%) | C1 (W d 74% and O p 22%) | 0.0060, 0.0024, 0.0183 | 0.0052 | 0.0021 | 0.0158 | weak |
| 3.354 | V2 (O p 93%) | C1 (W d 74% and O p 22%) | 0.0228, 0.0012, 0.0281 | 0.0201 | 0.0011 | 0.0248 | weak |
| 3.440 | V1 (O p 87%) | C2 (W d 73% and O p 23%) | 0.0003, 0.0002, 0.0007 | 0.0003 | 0.0002 | 0.0007 | forbidden |
| 3.489 | V3 (O p 88%) | C1 (W d 74% and O p 22%) | 0.0157, 0.0010, 0.0022 | 0.0144 | 0.0009 | 0.0020 | weak |
| 3.503 | V2 (O p 93%) | C2 (W d 73% and O p 23%) | 0.0241, 0.0214, 0.0348 | 0.0222 | 0.0197 | 0.0320 | weak |
| 3.570 | V4 (O p 95%) | C1 (W d 74% and O p 22%) | 0.0407, 0.0235, 0.0037 | 0.0382 | 0.0220 | 0.0035 | weak |
| 3.638 | V3 (O p 88%) | C2 (W d 73% and O p 23%) | 0.0139, 0.0041, 0.0042 | 0.0133 | 0.0039 | 0.0040 | weak |
| 3.662 | V5 (O p 93%) | C1 (W d 74% and O p 22%) | 0.0033, 0.0002, 0.0022 | 0.0032 | 0.0002 | 0.0021 | weak |
| 3.694 | V1 (O p 87%) | C3 (W d 72% and O p 22%) | 0.0611, 0.0008, 0.0004 | 0.0592 | 0.0008 | 0.0004 | allowed |
| 3.719 | V4 (O p 95%) | C2 (W d 73% and O p 23%) | 0.0000, 0.0040, 0.0017 | 0.0000 | 0.0039 | 0.0017 | weak |
| 3.743 | V6 (O p 93%) | C1 (W d 74% and O p 22%) | 0.0588, 0.0130, 0.1084 | 0.0578 | 0.0127 | 0.1065 | allowed |
| 3.757 | V2 (O p 93%) | C3 (W d 72% and O p 22%) | 0.0199, 0.0058, 0.0116 | 0.0196 | 0.0057 | 0.0115 | weak |

At (0, 0.5, 0.333):

| ΔE (eV) | From | To | r² along x, y, z (Å²) | f along x | f along y | f along z | Kind |
| --- | --- | --- | --- | --- | --- | --- | --- |
| 3.348 | V1 (O p 88%) | C1 (W d 74% and O p 21%) | 0.0003, 0.0139, 0.0251 | 0.0002 | 0.0122 | 0.0221 | weak |
| 3.422 | V2 (O p 91%) | C1 (W d 74% and O p 21%) | 0.0029, 0.0131, 0.0476 | 0.0026 | 0.0118 | 0.0428 | weak |
| 3.449 | V3 (O p 94%) | C1 (W d 74% and O p 21%) | 0.0419, 0.0429, 0.0147 | 0.0379 | 0.0388 | 0.0133 | weak |
| 3.567 | V1 (O p 88%) | C2 (W d 73% and O p 23%) | 0.0074, 0.0320, 0.0039 | 0.0070 | 0.0300 | 0.0036 | weak |
| 3.581 | V4 (O p 90%) | C1 (W d 74% and O p 21%) | 0.0216, 0.0033, 0.0047 | 0.0203 | 0.0031 | 0.0044 | weak |
| 3.634 | V5 (O p 93%) | C1 (W d 74% and O p 21%) | 0.0169, 0.0106, 0.0118 | 0.0161 | 0.0101 | 0.0113 | weak |
| 3.642 | V2 (O p 91%) | C2 (W d 73% and O p 23%) | 0.0148, 0.0226, 0.0026 | 0.0142 | 0.0216 | 0.0024 | weak |
| 3.668 | V3 (O p 94%) | C2 (W d 73% and O p 23%) | 0.0026, 0.0080, 0.0206 | 0.0025 | 0.0077 | 0.0198 | weak |
| 3.681 | V6 (O p 89%) | C1 (W d 74% and O p 21%) | 0.0002, 0.0023, 0.0042 | 0.0001 | 0.0023 | 0.0040 | weak |
| 3.750 | V7 (O p 89%) | C1 (W d 74% and O p 21%) | 0.0061, 0.0060, 0.0205 | 0.0060 | 0.0059 | 0.0202 | weak |
| 3.798 | V1 (O p 88%) | C3 (W d 72% and O p 22%) | 0.0039, 0.0035, 0.0138 | 0.0039 | 0.0035 | 0.0137 | weak |
| 3.801 | V4 (O p 90%) | C2 (W d 73% and O p 23%) | 0.0174, 0.0008, 0.0060 | 0.0174 | 0.0008 | 0.0060 | weak |

At Γ:

| ΔE (eV) | From | To | r² along x, y, z (Å²) | f along x | f along y | f along z | Kind |
| --- | --- | --- | --- | --- | --- | --- | --- |
| 3.338 | V1 (O p 93%) | C1 (W d 75% and O p 21%) | 0.0002, 0.0081, 0.0817 | 0.0001 | 0.0071 | 0.0715 | allowed |
| 3.454 | V2 (O p 88%) | C1 (W d 75% and O p 21%) | 0.0091, 0.0228, 0.0007 | 0.0083 | 0.0207 | 0.0006 | weak |
| 3.484 | V3 (O p 88%) | C1 (W d 75% and O p 21%) | 0.0000, 0.0061, 0.0009 | 0.0000 | 0.0055 | 0.0008 | weak |
| 3.522 | V1 (O p 93%) | C2 (W d 73% and O p 23%) | 0.0092, 0.0091, 0.0038 | 0.0085 | 0.0084 | 0.0035 | weak |
| 3.562 | V4 (O p 93%) | C1 (W d 75% and O p 21%) | 0.0033, 0.0262, 0.0169 | 0.0031 | 0.0245 | 0.0158 | weak |
| 3.638 | V2 (O p 88%) | C2 (W d 73% and O p 23%) | 0.0094, 0.0068, 0.0018 | 0.0090 | 0.0065 | 0.0017 | weak |
| 3.640 | V5 (O p 90%) | C1 (W d 75% and O p 21%) | 0.0717, 0.0001, 0.0129 | 0.0685 | 0.0001 | 0.0123 | allowed |
| 3.668 | V3 (O p 88%) | C2 (W d 73% and O p 23%) | 0.0015, 0.0054, 0.0009 | 0.0014 | 0.0052 | 0.0009 | weak |
| 3.670 | V6 (O p 93%) | C1 (W d 75% and O p 21%) | 0.0357, 0.0118, 0.0563 | 0.0344 | 0.0114 | 0.0543 | allowed |
| 3.747 | V4 (O p 93%) | C2 (W d 73% and O p 23%) | 0.0127, 0.0514, 0.0260 | 0.0125 | 0.0505 | 0.0255 | allowed |
| 3.747 | V7 (O p 91%) | C1 (W d 75% and O p 21%) | 0.0038, 0.0032, 0.0002 | 0.0037 | 0.0032 | 0.0002 | weak |
| 3.792 | V8 (O p 86%) | C1 (W d 75% and O p 21%) | 0.0037, 0.0001, 0.0108 | 0.0037 | 0.0001 | 0.0108 | weak |

The lowest transition, at (-0.25, 0.25, 0), goes from O p 84% and Zn d 10% to W d 74% and O p 22%. It is weak, with f = 0.003 along y. The lowest allowed one at the points listed lies 0.047 eV higher, at Γ.

#### The spectrum

These are rows of VASP's imaginary part, every 0.1 eV and then every 0.5, on the 4×4×3 mesh, from just under the gap, before any shift.

```
  frequency dependent IMAGINARY DIELECTRIC FUNCTION (independent particle, no local field effects) density-density
     E(ev)      X         Y         Z        XY        YZ        ZX
    3.000000    0.000000    0.000000    0.000000    0.000000    0.000000    0.000000
    3.100000    0.000000    0.000000    0.000000    0.000000    0.000000    0.000000
    3.200000    0.000000    0.000000    0.000000    0.000000    0.000000    0.000000
    3.300000    0.010027    0.011038    0.033775    0.004451    0.014190    0.010652
    3.400000    0.334887    0.495900    1.423876    0.054550    0.633211    0.411133
    3.500000    1.302519    0.919099    1.048009   -0.686645    0.033485    0.502189
    3.600000    0.986686    1.011298    0.921516   -0.700749    0.060704    0.085064
    3.700000    0.837676    0.613362    1.206699   -0.193451    0.279359    0.202628
    3.800000    1.912456    0.966665    1.639405   -0.126877    0.004685    0.544668
    3.900000    1.536397    1.563064    1.467195   -0.260758    0.063995    0.144105
    4.000000    1.067935    0.701980    0.710902   -0.082817   -0.011527    0.107797
    4.100000    3.362446    2.020958    2.556200   -0.280677   -0.240767    0.344178
    4.200000    4.011385    3.193690    3.271448   -0.306995   -0.392570   -0.167232
    4.300000    4.274598    2.719120    4.129972    0.477665    0.336219    0.485984
    4.400000    4.594779    3.676158    3.193868    0.376633   -0.041453    0.089006
    4.500000    4.873972    2.809774    3.137515    0.222072    0.219755   -0.274257
    4.600000    4.289628    2.599388    4.413047    0.273445   -0.111862   -0.085262
    4.700000    5.240358    4.127740    5.076548    0.082268    0.785615   -0.455733
    4.800000    5.942666    4.661889    6.082361    0.228667    0.338031   -0.312422
    4.900000    5.452811    3.921003    5.470716   -0.332695    0.670236   -0.901086
    5.000000    5.491044    5.040427    6.656282   -0.011095    0.164634   -0.463817
    5.100000    5.320378    4.194772    7.600275   -0.210822    0.707615   -0.486943
    5.200000    6.329147    5.676992    8.587297   -0.647574    0.036237   -0.843121
    5.300000    6.997086    7.080850    8.540847   -0.190905    0.305436   -1.089746
    5.400000    6.224309    5.578458    7.440659   -0.447149   -0.350328   -0.422954
    5.500000    5.482292    5.294457    6.784754   -0.483964   -0.187583   -0.378554
    5.600000    6.375494    5.842069    6.669016   -0.801161   -0.234876   -0.421105
    5.700000    5.638126    5.411420    5.989747   -0.220087   -0.036535   -0.020654
    5.800000    5.155922    4.925774    5.624406   -0.288497   -0.340211    0.581735
    5.900000    4.980592    5.145397    5.130535   -0.310346   -0.176274    0.152855
    6.000000    4.716053    3.729400    4.288868   -0.632092   -0.263626    0.595366
    6.100000    5.448872    4.955777    4.560958   -0.918862   -0.643154    0.430628
    6.200000    4.857054    4.320419    4.505075   -0.834551   -0.639356    0.292688
    6.300000    5.136695    3.989808    4.182930   -1.017529   -0.281417    0.575419
    6.400000    3.725300    3.554578    3.753130   -0.296765   -0.314052    0.485222
    6.500000    3.605581    3.404309    3.145715   -0.302959   -0.303682    0.121632
    6.600000    3.697178    3.289191    3.514697   -0.434040   -0.281813    0.302825
    6.700000    3.309660    3.304279    3.040263   -0.566756   -0.310222    0.500013
    6.800000    2.697515    2.910707    3.000399   -0.252629   -0.100149    0.172773
    6.900000    2.324532    2.386690    2.741346   -0.203815   -0.346105    0.377789
    7.000000    2.343923    2.671848    3.132197   -0.161681   -0.139170    0.588729
    7.100000    2.237400    2.367575    2.788507   -0.067556   -0.100045    0.269906
    7.200000    2.646587    2.369737    2.907254   -0.324711   -0.158392    0.435873
    7.300000    2.410842    2.679937    2.775645   -0.272119   -0.232249    0.345066
    7.400000    2.055445    2.364574    2.069848   -0.111714   -0.173361    0.257194
    7.500000    2.030528    2.405963    2.863802   -0.332960   -0.092955    0.297941
    7.600000    2.023915    2.746586    2.702713   -0.123399    0.173673    0.249881
    7.700000    1.835998    2.555908    2.359844   -0.032228    0.085146    0.349810
    7.800000    1.934261    2.833963    2.405604    0.028102    0.022868    0.308627
    7.900000    2.066644    2.720455    2.391485    0.021166   -0.090566    0.283093
    8.000000    2.038243    2.802756    2.312869   -0.101412   -0.231155    0.100667
    8.100000    2.304557    2.861377    2.334375   -0.029682   -0.230875    0.184284
    8.200000    2.533374    3.206953    2.394018    0.008426   -0.071921    0.143148
    8.300000    2.585853    3.102017    2.492692    0.092388    0.028438    0.220698
    8.400000    3.195341    3.345001    2.724405    0.076643    0.079441    0.221471
    8.500000    2.965644    3.230876    2.773154    0.407226    0.109455   -0.145263
    8.600000    3.129213    3.209034    2.607643    0.293018   -0.023912   -0.024730
    8.700000    3.324821    3.061719    2.684159    0.412237    0.033423   -0.104810
    8.800000    4.121484    3.301617    3.145912    0.496849   -0.038952   -0.129923
    8.900000    3.598401    3.347436    2.726407    0.428564    0.131014   -0.254225
    9.000000    4.258590    4.111522    3.337603    0.593625   -0.166267   -0.217031
    9.100000    3.790375    3.589203    3.137524    0.271925   -0.224097   -0.528887
    9.200000    3.630823    3.349001    2.898636    0.241635   -0.128334   -0.194740
    9.300000    4.054328    3.556076    3.285438    0.024568    0.043209   -0.256534
    9.400000    3.969111    3.414805    3.560269    0.167489   -0.147536   -0.110027
    9.500000    4.367918    4.054405    3.461989    0.058595   -0.250073   -0.158496
    9.600000    4.306757    4.012176    3.375805   -0.022433   -0.115550    0.129644
    9.700000    4.761695    3.863496    3.637025    0.046455    0.078415    0.143240
    9.800000    4.639115    4.107683    3.758200    0.256945    0.202098    0.206514
    9.900000    4.007055    3.808694    3.621231   -0.016016   -0.045946    0.212581
   10.000000    4.179063    3.773158    3.819597   -0.062094    0.059423    0.524295
   10.100000    4.058781    3.773113    3.920777   -0.080937   -0.089753    0.532447
   10.200000    3.716272    3.498431    3.638450   -0.073222   -0.120955    0.308536
   10.300000    3.362162    3.308333    3.938340   -0.097362   -0.172755    0.378913
   10.400000    3.303694    3.001968    3.534797   -0.076138   -0.019855    0.192434
   10.500000    3.160413    3.213800    3.562589   -0.366520   -0.227719    0.254578
   10.600000    2.915010    3.027298    3.426010   -0.189999   -0.056752    0.273796
   10.700000    2.966679    3.095772    3.619579   -0.396756   -0.218958    0.159420
   10.800000    2.853663    3.139068    3.633857   -0.216655   -0.063036    0.219053
   10.900000    2.682049    2.895066    3.420614   -0.238639    0.011121   -0.004014
   11.000000    2.554463    2.519678    3.390546   -0.162300   -0.013258   -0.104294
   11.100000    2.551171    2.854087    3.383162   -0.138791   -0.060578    0.024625
   11.200000    2.354002    2.483962    3.308491   -0.088864   -0.034327   -0.005403
   11.300000    2.077517    2.460751    3.214776   -0.119179   -0.135560    0.067816
   11.400000    2.151679    2.526581    3.245540   -0.207525   -0.104061    0.087872
   11.500000    1.959972    2.307323    2.897537   -0.149731   -0.061851    0.113833
   11.600000    2.046271    2.369417    3.005779   -0.113552   -0.071207    0.042331
   11.700000    2.028533    2.229880    2.886453   -0.153355   -0.092769    0.074483
   11.800000    1.971707    2.025868    2.784987   -0.009041    0.014471   -0.012352
   11.900000    1.930754    2.099636    2.620750   -0.033543    0.043958    0.032275
   12.000000    1.932867    2.048977    2.496386   -0.032194    0.013014    0.077160
   12.100000    1.888231    1.991114    2.309005   -0.001346   -0.049440    0.115552
   12.200000    2.081269    2.114119    2.466654    0.045861    0.001028    0.032859
   12.300000    1.962954    2.096408    2.286345    0.122820   -0.026693    0.118370
   12.400000    1.982370    2.117734    2.400130    0.080899   -0.034100    0.048884
   12.500000    1.939963    2.074309    2.190378    0.091222   -0.095443    0.009105
   12.600000    2.087666    2.325969    2.384491    0.127818   -0.109352    0.089630
   12.700000    1.918751    2.156060    2.363485    0.089880   -0.077323    0.050560
   12.800000    2.019009    2.178301    2.282051    0.140598   -0.079401    0.039136
   12.900000    2.119986    1.992558    2.077796    0.176889   -0.054140    0.057172
   13.000000    1.929053    1.980253    1.953120    0.080486   -0.116026    0.020246
   13.100000    1.850188    1.905355    2.058359    0.075180   -0.079540    0.040231
   13.200000    1.967009    1.894858    1.943947    0.135197   -0.070645    0.069771
   13.500000    2.026858    2.141579    1.938707    0.089736   -0.049682    0.060344
   14.000000    1.939034    2.112820    1.625096    0.031699    0.029567   -0.021320
   14.500000    1.843015    2.131145    1.588250    0.079273    0.038017   -0.025825
   15.000000    1.922309    1.876720    1.614253   -0.077903   -0.017893   -0.013363
   15.500000    1.797895    1.905236    1.761170   -0.113849    0.081776    0.027462
   16.000000    1.843063    1.986576    1.876091    0.007055    0.093043   -0.029490
   16.500000    1.812868    1.804761    1.767190    0.028208    0.007000   -0.089278
   17.000000    1.810179    1.832347    1.739219    0.004871    0.005547    0.075741
   17.500000    1.865154    1.830611    1.829299    0.014440   -0.029488    0.037186
   18.000000    1.748557    1.769857    1.761580    0.006723   -0.037298    0.087252
   18.500000    1.791221    1.787204    1.688673   -0.027602   -0.076041   -0.012967
   19.000000    1.786333    1.689857    1.682920   -0.014988   -0.035763   -0.030512
   19.500000    1.681807    1.665280    1.692420    0.042180    0.058904    0.005459
   20.000000    1.571264    1.561400    1.609698    0.015891    0.014380   -0.049866
   20.500000    1.451620    1.407167    1.370729    0.054823   -0.041875   -0.065135
   21.000000    1.435423    1.369234    1.283858    0.029692   -0.021930   -0.068204
   21.500000    1.487939    1.451441    1.290853    0.037451    0.033842    0.000199
   22.000000    1.388731    1.467731    1.377558    0.041336    0.065626   -0.100727
   22.500000    1.172618    1.271785    1.301780   -0.035913   -0.067628   -0.012902
   23.000000    0.970052    0.964823    0.989149   -0.031982    0.044945   -0.013111
   23.500000    0.913457    0.916816    0.917333   -0.019201    0.011362   -0.040967
```

Every transition under 30 eV was moved up by the 1.071 eV that brings the gap to HSE06's, with its dipole kept, and ε₁ was found again. That takes the mean static permittivity from 4.65 to 4.19, with principal values from 4.01 to 4.33.

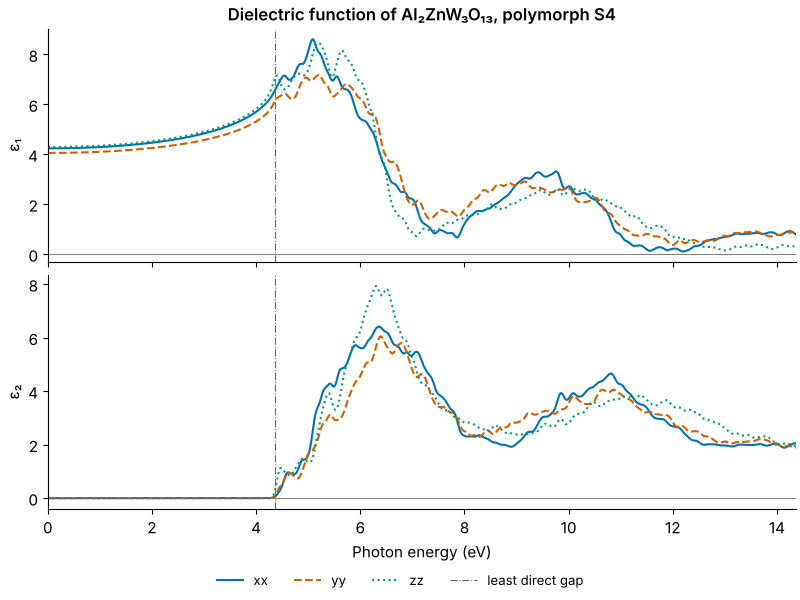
The real (top) and imaginary (bottom) diagonal parts of the dielectric tensor from independent transitions in r²SCAN+rVV10, moved up by 1.07 eV to HSE06's gap, smoothed by 0.05 eV.

The table gives the tensor that results, in the axes above, each value as a mean over 0.02 eV. The complex index is n + ik = √ε, the absorption coefficient is α = 4πk/λ, and the reflectance face on is |(√ε − 1)/(√ε + 1)|². In the table n, k and α are those of the mean of the tensor's diagonal, and R is the mean over its three principal polarisations.

| Energy (eV) | ε₁ xx | ε₁ yy | ε₁ zz | ε₁ xy | ε₁ xz | ε₁ yz | ε₂ xx | ε₂ yy | ε₂ zz | ε₂ xy | ε₂ xz | ε₂ yz | n | k | α (1/µm) | R (%) |
| --- | --- | --- | --- | --- | --- | --- | --- | --- | --- | --- | --- | --- | --- | --- | --- | --- |
| 0.0 | 4.24 | 4.05 | 4.29 | -0.10 | 0.04 | -0.01 | 0.00 | 0.00 | 0.00 | 0.00 | 0.00 | 0.00 | 2.048 | 0.000 | 0.00 | 11.8 |
| 0.5 | 4.25 | 4.07 | 4.31 | -0.10 | 0.04 | -0.01 | 0.00 | 0.00 | 0.00 | 0.00 | 0.00 | 0.00 | 2.051 | 0.000 | 0.00 | 11.9 |
| 1.0 | 4.29 | 4.10 | 4.35 | -0.10 | 0.04 | -0.01 | 0.00 | 0.00 | 0.00 | 0.00 | 0.00 | 0.00 | 2.060 | 0.000 | 0.00 | 12.0 |
| 1.5 | 4.36 | 4.16 | 4.42 | -0.10 | 0.04 | -0.01 | 0.00 | 0.00 | 0.00 | 0.00 | 0.00 | 0.00 | 2.076 | 0.000 | 0.00 | 12.2 |
| 2.0 | 4.46 | 4.25 | 4.52 | -0.11 | 0.04 | -0.01 | 0.00 | 0.00 | 0.00 | 0.00 | 0.00 | 0.00 | 2.101 | 0.000 | 0.00 | 12.6 |
| 2.5 | 4.61 | 4.38 | 4.68 | -0.12 | 0.04 | 0.00 | 0.00 | 0.00 | 0.00 | 0.00 | 0.00 | 0.00 | 2.135 | 0.000 | 0.00 | 13.1 |
| 3.0 | 4.83 | 4.57 | 4.90 | -0.13 | 0.05 | 0.00 | 0.00 | 0.00 | 0.00 | 0.00 | 0.00 | 0.00 | 2.184 | 0.000 | 0.00 | 13.8 |
| 3.4 | 5.08 | 4.78 | 5.16 | -0.15 | 0.06 | 0.01 | 0.00 | 0.00 | 0.00 | 0.00 | 0.00 | 0.00 | 2.238 | 0.000 | 0.00 | 14.6 |
| 3.5 | 5.16 | 4.85 | 5.24 | -0.15 | 0.06 | 0.01 | 0.00 | 0.00 | 0.00 | 0.00 | 0.00 | 0.00 | 2.254 | 0.000 | 0.00 | 14.8 |
| 3.6 | 5.24 | 4.92 | 5.33 | -0.16 | 0.06 | 0.02 | 0.00 | 0.00 | 0.00 | 0.00 | 0.00 | 0.00 | 2.272 | 0.000 | 0.00 | 15.1 |
| 3.7 | 5.34 | 5.00 | 5.43 | -0.17 | 0.06 | 0.02 | 0.00 | 0.00 | 0.00 | 0.00 | 0.00 | 0.00 | 2.292 | 0.000 | 0.00 | 15.4 |
| 3.8 | 5.44 | 5.09 | 5.54 | -0.18 | 0.07 | 0.03 | 0.00 | 0.00 | 0.00 | 0.00 | 0.00 | 0.00 | 2.315 | 0.000 | 0.00 | 15.7 |
| 3.9 | 5.56 | 5.19 | 5.66 | -0.19 | 0.08 | 0.04 | 0.00 | 0.00 | 0.00 | 0.00 | 0.00 | 0.00 | 2.340 | 0.000 | 0.00 | 16.1 |
| 4.0 | 5.70 | 5.31 | 5.81 | -0.20 | 0.08 | 0.05 | 0.00 | 0.00 | 0.00 | 0.00 | 0.00 | 0.00 | 2.368 | 0.000 | 0.00 | 16.5 |
| 4.1 | 5.86 | 5.45 | 6.00 | -0.22 | 0.10 | 0.07 | 0.00 | 0.00 | 0.00 | 0.00 | 0.00 | 0.00 | 2.402 | 0.000 | 0.00 | 17.0 |
| 4.2 | 6.06 | 5.62 | 6.23 | -0.24 | 0.12 | 0.10 | 0.00 | 0.00 | 0.00 | 0.00 | 0.00 | 0.00 | 2.443 | 0.000 | 0.00 | 17.5 |
| 4.3 | 6.31 | 5.86 | 6.59 | -0.27 | 0.17 | 0.17 | 0.00 | 0.00 | 0.00 | 0.00 | 0.00 | 0.00 | 2.501 | 0.000 | 0.00 | 18.4 |
| 4.4 | 6.75 | 6.38 | 7.59 | -0.33 | 0.34 | 0.52 | 0.09 | 0.16 | 0.48 | 0.03 | 0.09 | 0.21 | 2.628 | 0.047 | 2.08 | 20.1 |
| 4.5 | 7.07 | 6.33 | 6.38 | -0.66 | 0.01 | -0.25 | 0.33 | 0.41 | 1.10 | -0.04 | 0.39 | 0.36 | 2.570 | 0.119 | 5.45 | 19.5 |
| 4.6 | 6.83 | 6.39 | 6.56 | -0.38 | -0.28 | 0.01 | 1.20 | 1.03 | 1.02 | -0.70 | 0.22 | 0.26 | 2.576 | 0.210 | 9.79 | 19.8 |
| 4.7 | 7.01 | 6.15 | 7.11 | 0.06 | 0.09 | -0.19 | 0.82 | 0.73 | 0.71 | -0.50 | 0.06 | 0.08 | 2.604 | 0.145 | 6.90 | 19.9 |
| 4.8 | 7.71 | 6.53 | 7.35 | 0.09 | 0.28 | -0.18 | 0.67 | 0.43 | 0.81 | -0.07 | 0.31 | 0.18 | 2.685 | 0.119 | 5.78 | 21.0 |
| 4.9 | 7.26 | 6.95 | 7.03 | -0.06 | -0.14 | -0.20 | 1.52 | 1.22 | 1.62 | -0.07 | 0.24 | -0.23 | 2.675 | 0.271 | 13.47 | 21.2 |
| 5.0 | 8.20 | 7.28 | 7.39 | -0.08 | -0.22 | -0.06 | 1.45 | 1.84 | 1.35 | -0.36 | 0.14 | 0.11 | 2.775 | 0.279 | 14.12 | 22.5 |
| 5.1 | 9.14 | 7.28 | 8.33 | 0.12 | -0.47 | -0.14 | 3.18 | 2.02 | 1.60 | -0.24 | 0.37 | -0.07 | 2.899 | 0.391 | 20.20 | 24.4 |
| 5.2 | 7.86 | 7.20 | 8.40 | 0.02 | -0.27 | -0.03 | 3.07 | 2.06 | 2.52 | -0.01 | -0.26 | 0.05 | 2.832 | 0.450 | 23.73 | 23.9 |
| 5.3 | 7.23 | 6.55 | 8.02 | 0.67 | -0.37 | 0.43 | 4.52 | 2.77 | 3.74 | -0.58 | 0.33 | -0.49 | 2.775 | 0.662 | 35.58 | 24.6 |
| 5.4 | 7.25 | 6.78 | 7.34 | 0.23 | -0.42 | -0.03 | 4.25 | 3.31 | 4.34 | 0.44 | 0.47 | 0.01 | 2.764 | 0.717 | 39.26 | 24.7 |
| 5.5 | 6.95 | 6.20 | 7.35 | -0.34 | -0.55 | 0.12 | 3.17 | 2.21 | 2.75 | 0.06 | -0.10 | 0.09 | 2.663 | 0.509 | 28.39 | 22.1 |
| 5.6 | 7.00 | 6.54 | 8.30 | -0.21 | -0.33 | 0.01 | 5.11 | 2.99 | 3.56 | 0.02 | -0.33 | 0.07 | 2.787 | 0.698 | 39.59 | 24.9 |
| 5.7 | 6.46 | 6.79 | 7.81 | -0.45 | -0.36 | 0.49 | 5.15 | 3.64 | 5.42 | 0.15 | -0.22 | -0.16 | 2.783 | 0.851 | 49.19 | 26.0 |
| 5.8 | 6.49 | 6.70 | 7.74 | -0.24 | -0.43 | -0.04 | 5.33 | 3.85 | 5.23 | 0.09 | -0.49 | 0.59 | 2.779 | 0.864 | 50.79 | 26.0 |
| 5.9 | 5.64 | 6.46 | 7.17 | -0.61 | -0.33 | 0.18 | 5.83 | 4.17 | 6.11 | 0.09 | -0.21 | 0.51 | 2.720 | 0.987 | 59.02 | 26.6 |
| 6.0 | 5.59 | 6.49 | 7.33 | -0.38 | -0.06 | -0.16 | 5.51 | 4.38 | 6.03 | -0.51 | -0.84 | 0.78 | 2.724 | 0.974 | 59.23 | 26.4 |
| 6.1 | 5.63 | 6.13 | 6.71 | -0.13 | -0.14 | -0.13 | 5.30 | 4.61 | 6.65 | 0.15 | -1.13 | 0.40 | 2.686 | 1.027 | 63.52 | 26.5 |
| 6.2 | 5.08 | 5.71 | 5.34 | -0.80 | 0.31 | -0.63 | 6.12 | 5.03 | 7.28 | -0.22 | -0.68 | 0.99 | 2.602 | 1.181 | 74.22 | 27.8 |
| 6.3 | 4.65 | 5.40 | 4.54 | -0.53 | 0.40 | -0.68 | 6.63 | 5.95 | 8.04 | -0.59 | -0.95 | 0.05 | 2.578 | 1.334 | 85.15 | 29.3 |
| 6.4 | 3.58 | 4.17 | 3.49 | -0.52 | 1.02 | -0.82 | 6.48 | 6.41 | 6.94 | -0.52 | -0.75 | 0.48 | 2.381 | 1.388 | 90.02 | 29.1 |
| 6.5 | 3.53 | 3.92 | 3.36 | -0.43 | 0.79 | -0.77 | 6.06 | 5.67 | 8.37 | -0.72 | -0.09 | -0.60 | 2.367 | 1.415 | 93.23 | 28.9 |
| 6.6 | 2.79 | 3.49 | 2.11 | -0.14 | 0.72 | -0.41 | 6.09 | 5.29 | 7.59 | -0.54 | -0.47 | -0.30 | 2.203 | 1.435 | 95.99 | 28.5 |
| 6.7 | 2.68 | 3.64 | 1.81 | 0.20 | 1.00 | -0.46 | 5.53 | 5.61 | 6.28 | -0.35 | -0.23 | -0.25 | 2.136 | 1.359 | 92.32 | 27.5 |
| 6.8 | 2.23 | 2.94 | 1.29 | -0.24 | 1.14 | -0.38 | 5.25 | 6.08 | 5.80 | 0.06 | 0.40 | -0.05 | 2.032 | 1.405 | 96.87 | 27.9 |
| 6.9 | 2.27 | 2.28 | 0.96 | -0.39 | 0.27 | -0.40 | 6.15 | 5.57 | 6.43 | -0.45 | 0.41 | -0.56 | 2.020 | 1.498 | 104.75 | 29.0 |
| 7.0 | 2.58 | 1.94 | 1.09 | -0.51 | 0.43 | -0.34 | 5.25 | 4.55 | 5.23 | -0.56 | 0.22 | 0.02 | 1.900 | 1.319 | 93.55 | 25.4 |
| 7.1 | 1.98 | 2.45 | 0.80 | -0.41 | 0.64 | -0.62 | 5.95 | 4.61 | 4.68 | -1.03 | 0.49 | -0.57 | 1.886 | 1.347 | 96.93 | 25.9 |
| 7.2 | 1.27 | 1.90 | 1.02 | -0.01 | 0.35 | -0.22 | 4.84 | 4.70 | 4.22 | -1.06 | 0.51 | -0.82 | 1.759 | 1.303 | 95.08 | 24.2 |
| 7.3 | 1.01 | 1.33 | 0.76 | 0.31 | 0.39 | 0.07 | 4.61 | 4.31 | 4.16 | -0.76 | 0.37 | -0.58 | 1.661 | 1.313 | 97.11 | 24.5 |
| 7.4 | 0.76 | 1.48 | 1.04 | 0.48 | 0.07 | -0.01 | 4.45 | 3.57 | 4.06 | -0.78 | 0.47 | -0.33 | 1.623 | 1.241 | 93.05 | 22.7 |
| 7.5 | 0.99 | 1.49 | 0.85 | 0.37 | -0.03 | 0.09 | 3.93 | 3.45 | 3.53 | -0.20 | 0.34 | -0.08 | 1.567 | 1.160 | 88.20 | 21.1 |
| 7.6 | 1.05 | 1.82 | 1.26 | 0.17 | 0.25 | 0.05 | 3.63 | 3.51 | 3.02 | -0.47 | 0.21 | -0.22 | 1.586 | 1.067 | 82.19 | 19.0 |
| 7.7 | 0.67 | 1.64 | 1.08 | 0.28 | 0.21 | -0.01 | 3.35 | 3.21 | 3.46 | -0.46 | 0.31 | -0.34 | 1.526 | 1.095 | 85.43 | 19.6 |
| 7.8 | 0.91 | 1.66 | 1.36 | 0.43 | 0.05 | 0.09 | 3.35 | 3.20 | 3.01 | -0.55 | 0.38 | -0.33 | 1.542 | 1.033 | 81.69 | 18.2 |
| 7.9 | 0.66 | 1.40 | 1.37 | 0.44 | 0.17 | 0.06 | 2.45 | 2.85 | 3.22 | -0.30 | 0.25 | -0.18 | 1.451 | 0.979 | 78.35 | 17.0 |
| 8.0 | 1.11 | 1.81 | 1.37 | 0.32 | 0.16 | 0.18 | 2.44 | 2.55 | 2.92 | -0.23 | 0.54 | -0.26 | 1.488 | 0.885 | 71.79 | 14.8 |
| 8.1 | 1.55 | 1.80 | 1.48 | 0.34 | -0.03 | 0.20 | 2.26 | 2.20 | 2.72 | -0.18 | 0.44 | -0.16 | 1.499 | 0.798 | 65.48 | 13.0 |
| 8.2 | 1.66 | 2.20 | 1.52 | 0.20 | 0.03 | 0.02 | 2.25 | 2.60 | 2.79 | -0.12 | 0.27 | 0.01 | 1.567 | 0.813 | 67.58 | 13.7 |
| 8.3 | 1.59 | 2.28 | 1.50 | 0.34 | -0.13 | 0.11 | 2.41 | 2.24 | 2.57 | -0.36 | 0.36 | -0.19 | 1.547 | 0.777 | 65.36 | 13.2 |
| 8.4 | 1.85 | 2.64 | 1.79 | 0.37 | -0.02 | 0.15 | 2.05 | 2.44 | 2.52 | -0.29 | 0.34 | -0.22 | 1.617 | 0.722 | 61.48 | 12.5 |
| 8.5 | 1.82 | 2.45 | 2.13 | 0.36 | -0.11 | 0.17 | 2.20 | 2.48 | 2.55 | -0.14 | 0.19 | -0.21 | 1.635 | 0.738 | 63.54 | 12.8 |
| 8.6 | 2.02 | 2.75 | 1.83 | 0.49 | -0.07 | 0.27 | 2.26 | 2.48 | 2.92 | -0.16 | 0.22 | -0.12 | 1.668 | 0.765 | 66.66 | 13.9 |
| 8.7 | 2.18 | 2.79 | 1.83 | 0.43 | -0.06 | 0.13 | 1.96 | 2.66 | 2.50 | -0.18 | 0.26 | 0.18 | 1.666 | 0.712 | 62.81 | 12.7 |
| 8.8 | 2.33 | 2.73 | 1.83 | 0.47 | -0.22 | -0.06 | 2.04 | 2.53 | 2.35 | -0.07 | 0.27 | 0.03 | 1.665 | 0.693 | 61.78 | 12.5 |
| 8.9 | 2.49 | 2.81 | 2.02 | 0.36 | -0.16 | -0.09 | 1.89 | 3.04 | 2.51 | 0.06 | 0.21 | -0.12 | 1.720 | 0.721 | 65.03 | 13.2 |
| 9.0 | 2.81 | 2.89 | 2.05 | 0.30 | -0.26 | -0.12 | 2.02 | 2.71 | 2.37 | -0.03 | 0.20 | -0.12 | 1.744 | 0.678 | 61.89 | 12.9 |
| 9.1 | 3.00 | 2.86 | 2.25 | 0.45 | -0.18 | -0.02 | 2.21 | 2.80 | 2.42 | -0.03 | 0.01 | -0.28 | 1.784 | 0.694 | 63.98 | 13.4 |
| 9.2 | 3.08 | 2.98 | 2.23 | 0.41 | -0.15 | 0.25 | 2.57 | 3.30 | 2.44 | -0.04 | 0.20 | -0.20 | 1.827 | 0.759 | 70.75 | 14.8 |
| 9.3 | 3.04 | 2.61 | 2.48 | 0.47 | -0.13 | 0.28 | 2.36 | 3.06 | 2.37 | 0.11 | 0.17 | 0.03 | 1.798 | 0.722 | 68.02 | 14.0 |
| 9.4 | 3.33 | 2.72 | 2.42 | 0.34 | -0.30 | 0.11 | 2.76 | 3.06 | 2.43 | -0.03 | 0.13 | 0.02 | 1.839 | 0.747 | 71.18 | 14.8 |
| 9.5 | 3.14 | 2.63 | 2.62 | 0.63 | -0.37 | 0.13 | 3.08 | 3.25 | 2.88 | 0.15 | 0.09 | 0.20 | 1.864 | 0.823 | 79.29 | 16.2 |
| 9.6 | 3.17 | 2.54 | 2.41 | 0.37 | -0.21 | -0.09 | 2.92 | 3.27 | 2.72 | 0.39 | -0.08 | 0.07 | 1.834 | 0.810 | 78.81 | 15.6 |
| 9.7 | 3.17 | 2.41 | 2.42 | 0.32 | -0.22 | -0.02 | 3.22 | 3.13 | 2.63 | 0.25 | -0.06 | 0.01 | 1.827 | 0.819 | 80.52 | 15.7 |
| 9.8 | 3.51 | 2.68 | 2.72 | 0.38 | -0.12 | -0.02 | 3.83 | 3.32 | 2.97 | 0.55 | -0.05 | 0.02 | 1.933 | 0.873 | 86.73 | 17.3 |
| 9.9 | 2.40 | 2.54 | 2.17 | 0.05 | -0.22 | 0.06 | 3.80 | 3.30 | 2.85 | 0.52 | -0.10 | 0.02 | 1.796 | 0.923 | 92.63 | 17.0 |
| 10.0 | 2.81 | 2.77 | 2.62 | 0.02 | -0.18 | -0.19 | 3.61 | 3.43 | 2.69 | 0.40 | -0.26 | 0.09 | 1.867 | 0.869 | 88.03 | 16.7 |
| 10.1 | 2.29 | 2.17 | 2.55 | -0.25 | -0.13 | -0.13 | 4.02 | 3.96 | 3.03 | 0.43 | -0.27 | -0.14 | 1.828 | 1.003 | 102.65 | 18.8 |
| 10.2 | 2.42 | 2.13 | 2.56 | -0.13 | 0.17 | -0.03 | 3.73 | 3.66 | 3.18 | 0.26 | -0.37 | -0.23 | 1.818 | 0.969 | 100.17 | 18.2 |
| 10.3 | 2.53 | 2.12 | 2.69 | -0.23 | 0.09 | 0.08 | 3.91 | 3.50 | 3.22 | 0.29 | -0.27 | -0.12 | 1.837 | 0.965 | 100.70 | 18.2 |
| 10.4 | 2.34 | 2.09 | 2.64 | -0.11 | 0.30 | -0.01 | 4.13 | 3.47 | 3.50 | 0.08 | -0.23 | 0.01 | 1.836 | 1.007 | 106.17 | 19.0 |
| 10.5 | 2.30 | 2.30 | 2.16 | -0.17 | 0.30 | 0.01 | 4.01 | 3.56 | 3.52 | 0.15 | -0.06 | -0.19 | 1.815 | 1.019 | 108.45 | 19.0 |
| 10.6 | 1.99 | 2.13 | 2.13 | -0.20 | 0.47 | 0.15 | 4.29 | 4.04 | 3.33 | 0.04 | 0.02 | -0.21 | 1.802 | 1.079 | 115.91 | 20.1 |
| 10.7 | 1.87 | 1.72 | 2.31 | -0.13 | 0.34 | 0.23 | 4.56 | 4.11 | 3.69 | -0.06 | 0.12 | -0.05 | 1.808 | 1.139 | 123.51 | 21.3 |
| 10.8 | 1.41 | 1.74 | 2.03 | 0.00 | 0.30 | 0.14 | 4.70 | 3.87 | 3.57 | 0.11 | 0.18 | 0.10 | 1.750 | 1.156 | 126.51 | 21.3 |
| 10.9 | 0.80 | 1.29 | 1.88 | -0.27 | 0.27 | -0.11 | 4.35 | 3.99 | 3.68 | 0.21 | 0.22 | 0.21 | 1.665 | 1.203 | 132.94 | 22.3 |
| 11.0 | 0.92 | 1.17 | 1.95 | -0.29 | 0.34 | -0.07 | 4.35 | 3.90 | 3.77 | -0.11 | 0.35 | -0.03 | 1.669 | 1.200 | 133.79 | 22.2 |
| 11.1 | 0.53 | 0.96 | 1.70 | -0.14 | 0.15 | -0.12 | 3.82 | 3.69 | 3.67 | -0.08 | 0.44 | 0.00 | 1.572 | 1.187 | 133.49 | 21.8 |
| 11.2 | 0.27 | 0.77 | 1.35 | -0.11 | -0.09 | -0.07 | 3.91 | 3.74 | 3.78 | -0.01 | 0.58 | -0.06 | 1.531 | 1.244 | 141.23 | 23.0 |
| 11.3 | 0.34 | 0.78 | 1.63 | -0.19 | -0.08 | 0.00 | 3.48 | 3.32 | 3.61 | -0.11 | 0.25 | -0.08 | 1.501 | 1.156 | 132.42 | 21.3 |
| 11.4 | 0.46 | 0.74 | 1.27 | -0.13 | -0.18 | 0.06 | 3.45 | 3.24 | 3.88 | -0.10 | 0.33 | -0.08 | 1.490 | 1.182 | 136.55 | 21.6 |
| 11.5 | 0.20 | 0.90 | 1.14 | -0.26 | -0.14 | -0.12 | 3.49 | 3.25 | 3.73 | -0.18 | 0.12 | -0.12 | 1.470 | 1.188 | 138.46 | 22.0 |
| 11.6 | 0.12 | 0.74 | 0.98 | 0.01 | -0.16 | 0.10 | 3.05 | 3.26 | 3.50 | -0.25 | 0.22 | -0.13 | 1.404 | 1.164 | 136.91 | 21.4 |
| 11.7 | 0.29 | 0.79 | 1.16 | -0.20 | -0.20 | -0.05 | 2.96 | 3.11 | 3.47 | -0.28 | 0.27 | -0.06 | 1.416 | 1.122 | 133.08 | 20.4 |
| 11.8 | 0.30 | 0.63 | 1.07 | 0.07 | -0.21 | 0.18 | 2.91 | 3.02 | 3.54 | -0.33 | 0.16 | -0.13 | 1.396 | 1.132 | 135.34 | 20.6 |
| 11.9 | 0.11 | 0.52 | 0.84 | 0.11 | -0.24 | 0.03 | 2.82 | 3.17 | 3.75 | -0.21 | 0.13 | -0.09 | 1.374 | 1.182 | 142.56 | 22.0 |
| 12.0 | 0.24 | 0.31 | 0.67 | 0.07 | -0.22 | 0.02 | 2.78 | 2.90 | 3.43 | -0.19 | 0.03 | -0.05 | 1.317 | 1.153 | 140.21 | 21.4 |
| 12.1 | 0.27 | 0.60 | 0.71 | 0.09 | -0.08 | 0.03 | 2.78 | 2.65 | 3.51 | -0.24 | -0.11 | 0.03 | 1.333 | 1.118 | 137.11 | 20.3 |
| 12.2 | 0.07 | 0.42 | 0.53 | 0.15 | -0.10 | 0.01 | 2.44 | 2.75 | 3.21 | -0.13 | -0.03 | 0.00 | 1.256 | 1.113 | 137.64 | 20.8 |
| 12.3 | 0.13 | 0.50 | 0.60 | 0.09 | -0.01 | -0.08 | 2.32 | 2.48 | 3.43 | -0.13 | 0.10 | -0.08 | 1.262 | 1.087 | 135.46 | 19.9 |
| 12.4 | 0.38 | 0.61 | 0.46 | 0.10 | -0.11 | -0.02 | 2.11 | 2.47 | 3.13 | -0.12 | 0.05 | -0.18 | 1.245 | 1.033 | 129.78 | 18.3 |
| 12.5 | 0.31 | 0.46 | 0.28 | 0.14 | -0.08 | 0.05 | 2.11 | 2.50 | 3.25 | -0.17 | 0.06 | -0.10 | 1.224 | 1.070 | 135.59 | 19.4 |
| 12.6 | 0.48 | 0.52 | 0.34 | 0.16 | -0.11 | 0.04 | 1.96 | 2.28 | 2.86 | -0.18 | 0.09 | -0.07 | 1.194 | 0.990 | 126.42 | 17.4 |
| 12.7 | 0.52 | 0.48 | 0.19 | 0.18 | -0.09 | 0.04 | 2.06 | 2.32 | 2.94 | -0.11 | -0.02 | -0.13 | 1.198 | 1.019 | 131.22 | 18.2 |
| 12.8 | 0.60 | 0.52 | 0.27 | 0.27 | -0.11 | 0.15 | 2.04 | 2.18 | 2.86 | -0.11 | 0.03 | -0.04 | 1.197 | 0.986 | 127.86 | 17.4 |
| 12.9 | 0.66 | 0.71 | 0.22 | 0.23 | -0.08 | 0.06 | 1.92 | 1.99 | 2.75 | -0.01 | -0.09 | -0.04 | 1.185 | 0.936 | 122.37 | 16.1 |
| 13.0 | 0.71 | 0.75 | 0.15 | 0.19 | 0.03 | 0.07 | 1.99 | 2.17 | 2.61 | -0.03 | 0.09 | 0.08 | 1.195 | 0.945 | 124.50 | 16.4 |
| 13.1 | 0.72 | 0.75 | 0.18 | 0.22 | 0.00 | -0.01 | 1.95 | 2.01 | 2.46 | 0.02 | 0.12 | -0.02 | 1.175 | 0.912 | 121.07 | 15.7 |
| 13.2 | 0.83 | 0.90 | 0.35 | 0.21 | -0.11 | 0.05 | 1.95 | 2.11 | 2.40 | 0.01 | 0.05 | 0.00 | 1.216 | 0.887 | 118.60 | 14.8 |
| 13.3 | 0.75 | 0.81 | 0.19 | 0.23 | -0.02 | 0.01 | 2.06 | 2.10 | 2.41 | 0.07 | 0.04 | 0.00 | 1.194 | 0.917 | 123.64 | 15.8 |
| 13.4 | 0.83 | 0.87 | 0.39 | 0.15 | -0.09 | -0.01 | 2.02 | 2.18 | 2.42 | 0.12 | 0.14 | -0.02 | 1.227 | 0.899 | 122.13 | 15.0 |
| 13.5 | 0.84 | 0.92 | 0.26 | 0.16 | -0.13 | -0.05 | 1.94 | 2.13 | 2.29 | 0.07 | -0.01 | -0.05 | 1.203 | 0.880 | 120.43 | 14.8 |
| 13.6 | 0.87 | 0.94 | 0.40 | 0.17 | -0.02 | -0.01 | 1.99 | 2.12 | 2.24 | 0.13 | 0.04 | -0.09 | 1.220 | 0.867 | 119.49 | 14.3 |
| 13.7 | 0.81 | 0.80 | 0.35 | 0.09 | -0.08 | 0.02 | 2.01 | 2.17 | 2.22 | 0.12 | 0.07 | -0.11 | 1.200 | 0.889 | 123.42 | 14.9 |
| 13.8 | 0.86 | 0.77 | 0.28 | 0.11 | -0.06 | 0.06 | 1.92 | 2.14 | 2.31 | 0.12 | 0.08 | -0.08 | 1.194 | 0.889 | 124.31 | 14.9 |
| 13.9 | 0.88 | 0.66 | 0.16 | 0.08 | -0.09 | 0.04 | 1.99 | 2.01 | 2.16 | 0.12 | 0.04 | -0.09 | 1.161 | 0.884 | 124.51 | 15.1 |
| 14.0 | 0.74 | 0.78 | 0.23 | 0.01 | -0.08 | 0.05 | 2.12 | 2.03 | 2.07 | 0.15 | 0.04 | -0.06 | 1.171 | 0.886 | 125.74 | 15.0 |
| 14.1 | 0.76 | 0.75 | 0.39 | 0.05 | -0.05 | 0.09 | 1.90 | 1.93 | 2.05 | 0.07 | 0.07 | -0.11 | 1.161 | 0.844 | 120.64 | 13.8 |
| 14.2 | 0.95 | 0.92 | 0.34 | 0.07 | -0.05 | 0.09 | 1.94 | 2.04 | 2.07 | 0.11 | 0.03 | -0.07 | 1.199 | 0.839 | 120.80 | 13.7 |
| 14.3 | 0.95 | 0.88 | 0.35 | 0.01 | -0.08 | 0.08 | 2.03 | 1.88 | 1.94 | 0.14 | 0.07 | -0.08 | 1.186 | 0.823 | 119.31 | 13.3 |
| 14.5 | 0.90 | 1.02 | 0.40 | 0.01 | -0.09 | 0.12 | 1.97 | 2.07 | 1.82 | 0.00 | 0.05 | -0.09 | 1.199 | 0.814 | 119.64 | 13.1 |
| 15.0 | 0.83 | 0.90 | 0.47 | -0.02 | -0.06 | 0.12 | 2.00 | 2.11 | 1.61 | 0.02 | -0.04 | 0.03 | 1.178 | 0.809 | 122.98 | 12.9 |
| 15.5 | 0.74 | 0.75 | 0.63 | -0.05 | -0.07 | 0.05 | 1.96 | 2.12 | 1.61 | 0.06 | -0.05 | 0.02 | 1.169 | 0.811 | 127.48 | 12.8 |
| 16.0 | 0.83 | 0.73 | 0.79 | -0.10 | -0.04 | 0.07 | 1.90 | 1.97 | 1.64 | -0.07 | 0.06 | -0.01 | 1.179 | 0.778 | 126.19 | 11.9 |
| 16.5 | 0.71 | 0.81 | 0.89 | 0.00 | -0.05 | 0.08 | 1.85 | 1.88 | 1.72 | -0.07 | 0.02 | 0.08 | 1.181 | 0.769 | 128.53 | 11.7 |
| 17.0 | 0.72 | 0.65 | 0.76 | 0.06 | -0.14 | 0.01 | 1.84 | 1.94 | 1.88 | 0.00 | 0.02 | 0.08 | 1.167 | 0.808 | 139.19 | 12.8 |
| 17.5 | 0.63 | 0.59 | 0.72 | 0.01 | -0.05 | -0.04 | 1.90 | 1.73 | 1.84 | 0.07 | -0.11 | 0.07 | 1.136 | 0.802 | 142.31 | 12.7 |
| 18.0 | 0.69 | 0.66 | 0.62 | -0.01 | 0.00 | -0.06 | 1.88 | 1.87 | 1.92 | 0.02 | 0.05 | 0.02 | 1.153 | 0.819 | 149.45 | 13.1 |
| 18.5 | 0.65 | 0.55 | 0.47 | 0.04 | -0.02 | -0.01 | 1.79 | 1.82 | 1.95 | 0.01 | 0.09 | -0.10 | 1.115 | 0.830 | 155.71 | 13.6 |
| 19.0 | 0.46 | 0.50 | 0.47 | -0.01 | 0.02 | -0.01 | 1.79 | 1.83 | 1.75 | 0.00 | 0.01 | -0.02 | 1.079 | 0.828 | 159.51 | 13.8 |
| 19.5 | 0.38 | 0.35 | 0.35 | 0.00 | -0.09 | 0.05 | 1.82 | 1.81 | 1.76 | 0.03 | 0.01 | -0.08 | 1.047 | 0.858 | 169.53 | 15.0 |
| 20.0 | 0.29 | 0.29 | 0.31 | 0.04 | -0.05 | 0.08 | 1.80 | 1.74 | 1.62 | -0.04 | -0.03 | -0.04 | 1.010 | 0.851 | 172.55 | 15.2 |
| 20.5 | 0.27 | 0.25 | 0.34 | 0.05 | -0.08 | 0.07 | 1.70 | 1.72 | 1.69 | 0.00 | 0.02 | 0.03 | 1.003 | 0.849 | 176.34 | 15.3 |
| 21.0 | 0.15 | 0.08 | 0.11 | 0.04 | -0.07 | 0.00 | 1.50 | 1.57 | 1.57 | -0.01 | -0.01 | -0.01 | 0.912 | 0.847 | 180.31 | 16.6 |
| 21.5 | 0.22 | 0.18 | 0.10 | 0.07 | -0.09 | -0.02 | 1.47 | 1.44 | 1.45 | 0.02 | -0.06 | -0.02 | 0.902 | 0.805 | 175.46 | 15.5 |
| 22.0 | 0.07 | 0.21 | 0.06 | 0.00 | 0.00 | 0.03 | 1.44 | 1.29 | 1.37 | 0.01 | -0.09 | -0.04 | 0.861 | 0.793 | 176.89 | 15.9 |
| 22.5 | 0.11 | 0.07 | 0.08 | 0.03 | -0.04 | 0.04 | 1.45 | 1.46 | 1.32 | -0.02 | -0.02 | 0.00 | 0.865 | 0.814 | 185.70 | 16.5 |
| 23.0 | -0.13 | -0.02 | 0.15 | 0.06 | 0.00 | -0.01 | 1.38 | 1.55 | 1.35 | 0.07 | -0.04 | 0.07 | 0.845 | 0.844 | 196.84 | 18.0 |
| 23.5 | -0.30 | -0.35 | -0.22 | -0.02 | 0.03 | -0.02 | 1.25 | 1.29 | 1.32 | 0.02 | -0.05 | 0.00 | 0.718 | 0.897 | 213.67 | 23.5 |
| 24.0 | -0.22 | -0.27 | -0.27 | 0.03 | -0.03 | 0.05 | 1.03 | 1.07 | 1.10 | -0.03 | 0.01 | 0.02 | 0.649 | 0.823 | 200.18 | 23.6 |
| 24.5 | -0.15 | -0.16 | -0.11 | -0.01 | -0.03 | 0.00 | 0.95 | 0.92 | 0.93 | 0.03 | -0.05 | 0.02 | 0.632 | 0.735 | 182.52 | 21.1 |
| 25.0 | -0.06 | -0.13 | -0.06 | 0.02 | 0.00 | 0.00 | 0.84 | 0.81 | 0.84 | 0.00 | -0.01 | 0.01 | 0.612 | 0.678 | 171.85 | 20.0 |

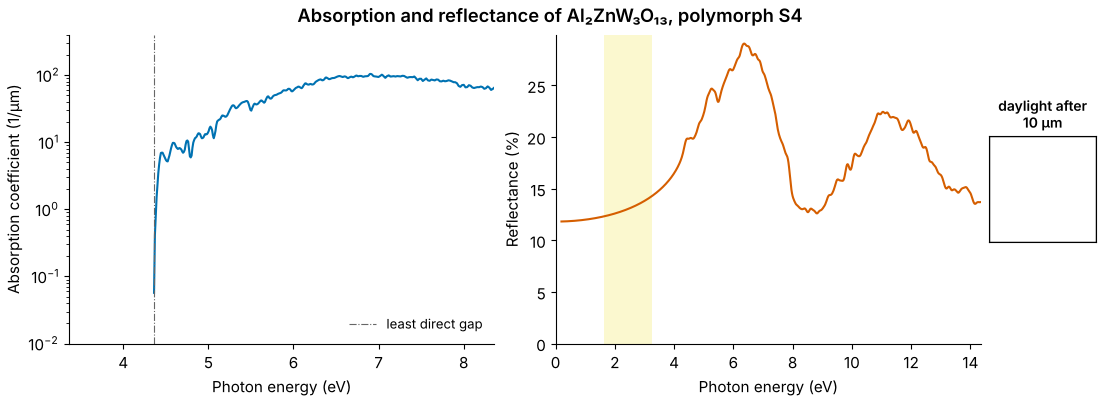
The absorption coefficient of the mean permittivity (left), and the reflectance face on as a mean over polarisations, smoothed by 0.05 eV (middle), moved up by 1.07 eV to HSE06's gap. Yellow marks the visible range. The square is the colour of daylight after 10 µm of the crystal, with no loss to reflection.

Daylight that has passed 10 µm of the crystal has the CIELAB coordinates L* 100, a* 0, b* 0, which is colourless. With no shift it has L* 100, a* 0, b* 0, which is colourless. Daylight and the eye are the CIE's standards, D65 and the observer of 1931. Excitons, which are left out, absorb below the gap, and so could colour it.

These are the most prominent peaks of the mean ε₂ between bands below 14 eV, after smoothing by 0.1 eV. The shares are those of the transitions within 0.25 eV of each, by the shells on which they start and end.

| Energy (eV) | ε₂ | Largest shares |
| --- | --- | --- |
| 6.40 | 6.60 | O p → W d 60% and O p → O p 23% |
| 10.82 | 4.06 | O p → W d 44% and O p → O p 18% |

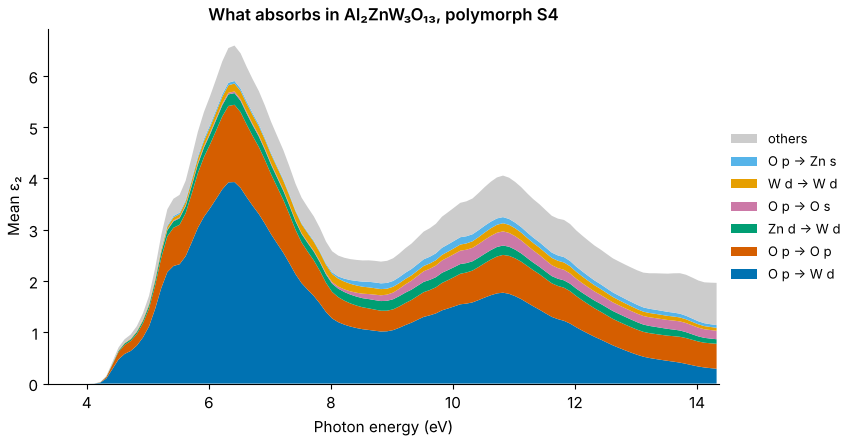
The mean ε₂, moved up by 1.07 eV to HSE06's gap, smoothed by 0.1 eV and split by the shells on which its transitions start and end. The shares are those at the coarser mesh's points, by the states' weights in the atoms' spheres.

#### Energy loss and films

A fast electron loses energy in proportion to −Im(1/ε), which peaks at a plasmon, where ε₁ passes through zero. A peak at which ε₁ stays far from zero comes from transitions between bands, and the main plasmon can lie above the range shown. Local fields, which are left out, move such peaks, and transitions above 30 eV count here only by their static part. The curve is highest near the end of its range, and isn't reliable there, since local fields can damp such a rise strongly and the calculated bands are running out.

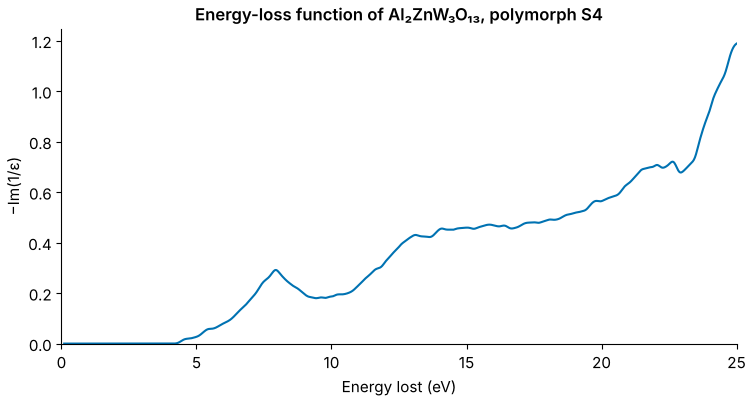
The loss function of the mean permittivity, as fast electrons would see it at small angles, moved up by 1.07 eV to HSE06's gap, smoothed by 0.1 eV.

A free-standing film of thickness d passes the share |(1 − r²) e^(iδ) / (1 − r² e^(2iδ))|² of the light, with r = (√ε − 1)/(√ε + 1) and δ = 2π √ε d/λ. The table gives it in %, for the mean permittivity.

| Wavelength (nm) | 50 nm | 200 nm | 1000 nm |
| --- | --- | --- | --- |
| 193 | 0.9 | 0.0 | 0.0 |
| 248 | 34.3 | 3.5 | 0.0 |
| 355 | 59.5 | 55.4 | 64.4 |
| 405 | 57.5 | 84.6 | 82.2 |
| 486 | 59.7 | 75.4 | 81.1 |
| 589 | 64.9 | 61.2 | 87.3 |
| 656 | 68.3 | 72.3 | 63.6 |
| 1064 | 83.0 | 79.3 | 92.3 |
| 1550 | 90.8 | 62.1 | 67.4 |
| 2500 | 96.2 | 69.0 | 66.7 |

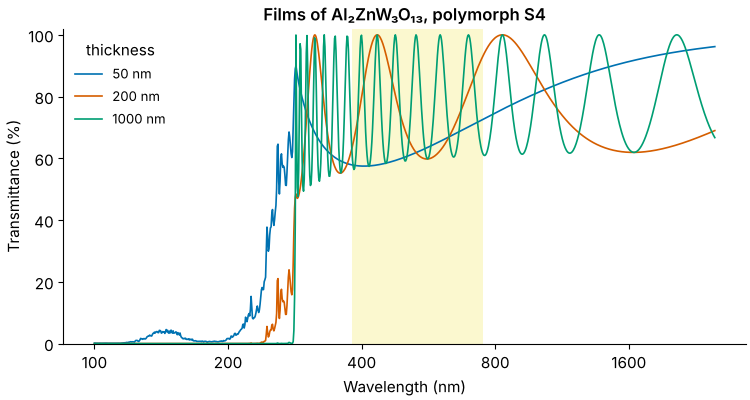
The transmittance of free-standing films of fine grains, with their interference fringes, moved up by 1.07 eV to HSE06's gap. Yellow marks the visible range.

#### Refractive index

Under the gap the principal indices are the roots of the tensor's eigenvalues, and the birefringence is the greatest less the least. The lattice's part, which lowers the index in the infrared, is left out.

| Wavelength (nm) | Least | Middle | Greatest | Mean | Birefringence |
| --- | --- | --- | --- | --- | --- |
| 355 | 2.186 | 2.275 | 2.296 | 2.253 | 0.110 |
| 405 | 2.131 | 2.210 | 2.230 | 2.191 | 0.099 |
| 486 | 2.085 | 2.156 | 2.176 | 2.139 | 0.091 |
| 589 | 2.056 | 2.122 | 2.142 | 2.107 | 0.086 |
| 656 | 2.045 | 2.109 | 2.129 | 2.094 | 0.084 |
| 1064 | 2.018 | 2.078 | 2.098 | 2.065 | 0.080 |
| 1550 | 2.010 | 2.069 | 2.088 | 2.056 | 0.078 |
| 2500 | 2.006 | 2.063 | 2.083 | 2.051 | 0.078 |
| 5000 | 2.004 | 2.061 | 2.081 | 2.049 | 0.077 |

The Abbe number is (n₅₈₉ − 1)/(n₄₈₆ − n₆₅₆) = 1.1067/0.04477 = 25. Infrared phonons and excitons, which are missing, would both lower it.

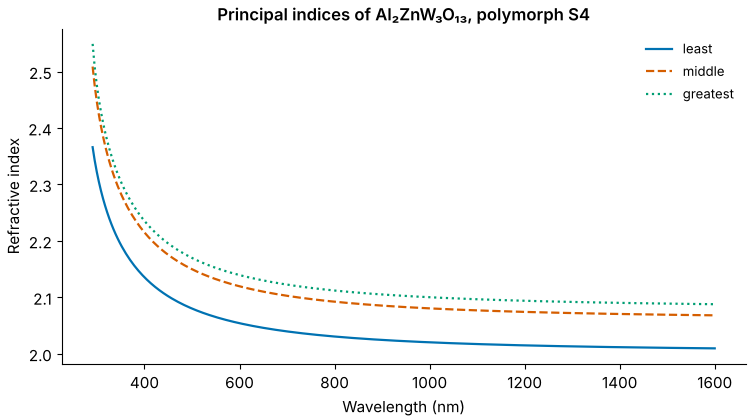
The three principal refractive indices where the crystal doesn't absorb by direct transitions, moved up by 1.07 eV to HSE06's gap. The lattice's part is left out.

Up to 3.27 eV the mean permittivity fits Sellmeier's form n² = 2.3426 + 1.8522 λ²/(λ² − 0.04043), with λ in µm, and misses by 4.0e-04 as a root mean square. From it come the group index, n − λ dn/dλ, and the dispersion of the group velocity, λ³/(2πc²) d²n/dλ². The lattice's part, which turns the dispersion negative in the infrared, is left out.

| Wavelength (nm) | Index | Group index | Dispersion (fs²/mm) |
| --- | --- | --- | --- |
| 405 | 2.191 | 2.558 | 1090 |
| 486 | 2.139 | 2.355 | 692 |
| 589 | 2.107 | 2.238 | 475 |
| 656 | 2.095 | 2.196 | 396 |
| 1064 | 2.065 | 2.099 | 203 |
| 1550 | 2.056 | 2.072 | 132 |
| 2500 | 2.051 | 2.057 | 79 |

#### Excitons

The gap is indirect, so this is the exciton between the two band edges, and not the one that light makes directly. The band structure's run gave the edges' curvatures along x, y and z, as inverse masses in units of the free electron's: 0.304, 0.294, 0.157 for holes and 0.047, 0.089, 0.010 for electrons. Their means are 0.252 and 0.049, so the reduced mass is μ = 1/(0.252 + 0.049) = 3.330. With the electronic permittivity ε = 4.19, the hydrogen model binds an exciton by 13.606 eV × μ/ε² = 2575 meV, at a radius of 0.529 Å × ε/μ = 0.7 Å. That radius is under 8 Å, the least at which the model is trusted here, so the number only says that the exciton is tightly bound.

#### Error bars

Each value was found again from the coarser mesh's spectrum, and with the gap raised by its own error bar. Its error bar is the root of the sum of the two changes' squares. That covers the sampling of the Brillouin zone alone. The last column has each value with r²SCAN+rVV10's own gap, and so shows how much it hangs on the functional. Neither covers excitons, local fields or the lattice's motion.

|  | Finer mesh | Coarser mesh | Gap raised by its error bar | ± | With no shift |
| --- | --- | --- | --- | --- | --- |
| Mean electronic permittivity after the shift | 4.194 | 4.196 | 4.193 | 0.002 | 4.653 |
| Least principal permittivity | 4.011 | 4.013 | 4.010 | 0.002 | 4.428 |
| Greatest principal permittivity | 4.327 | 4.328 | 4.326 | 0.002 | 4.811 |
| Mean index at 589 nm | 2.1067 | 2.1071 | 2.1064 | 0.0005 | 2.2596 |
| Birefringence at 589 nm without local fields | 0.0857 | 0.0858 | 0.0856 | 0.0001 | 0.1061 |
| Abbe number | 24.7 | 24.7 | 24.8 | 0.0 | 14.3 |
| Energy at which absorption first reaches 1 per µm (eV) | 4.384 | 4.385 | 4.387 | 0.003 | 3.321 |
| Absorption 0.5 eV above the least direct gap (1/µm) | 12.05 | 10.84 | 12.02 | 1.21 | 9.32 |
| Absorption 1 eV above the least direct gap (1/µm) | 35.40 | 36.48 | 35.46 | 1.08 | 28.02 |
| Reflectance at 589 nm (%) | 12.69 | 12.70 | 12.68 | 0.01 | 14.93 |

The error bar of HSE06's gaps is the 0.0028 eV between its two meshes, and covers the mesh alone.

#### Limits

The shift rests on HSE06. Another hybrid can give another gap, which the error bars don't cover.

The exciton's radius is too small for the hydrogen model, so its binding is only a rough size.

Local fields differ between the axes, so they can change the birefringence by far more than its error bar here. A self-consistent response to a field includes them, and this spectrum doesn't.



Further known sources of error: the limited number of empty bands.

## Carrier masses of Al2ZnW3O13 (S4)

The bands are VASP's, in r²SCAN, with a Hubbard U where the polymorph has one.

The values are those of state S4, which stands for the polymorph.

### The bands

The cell, in Å, is the one relaxed in r²SCAN+rVV10, with 38 atoms. Tensors below are in its Cartesian frame, directions in square brackets are the nearest short multiples of its vectors, within 8°, and k-points are fractions of its reciprocal vectors.

```
    7.3012     0.0031    -0.0310
    3.5941     6.4503    -0.0068
    1.6677     0.9254     9.3950
```

The density was found in r²SCAN without spin–orbit coupling, in VASP, with plane waves to 500 eV on a 4×4×3 mesh. rVV10, which serves the forces, is left out.

VASP printed these iterations, with the energy, its change and the residuals:

```
       N       E                     dE             d eps       ncg     rms          rms(c)
DAV:   1    -0.616141294525E+03   -0.61614E+03   -0.97211E+00 13960   0.232E+01    0.862E+01
DAV:   2    -0.616016044655E+03    0.12525E+00   -0.73133E-01 15304   0.184E+01    0.539E+01
DAV:   3    -0.616031755314E+03   -0.15711E-01   -0.16692E-01 16392   0.687E+00    0.213E+00
DAV:   4    -0.616024523432E+03    0.72319E-02   -0.32121E-02 16096   0.377E+00    0.446E-01
DAV:   5    -0.616024562567E+03   -0.39134E-04   -0.87259E-03 15400   0.693E-01    0.463E-01
DAV:   6    -0.616024581126E+03   -0.18559E-04   -0.49911E-04 11328   0.246E-01    0.151E-01
DAV:   7    -0.616024723974E+03   -0.14285E-03   -0.44616E-04  9552   0.962E-02    0.401E-02
DAV:   8    -0.616024726043E+03   -0.20691E-05   -0.38496E-05  6240   0.889E-02
   1 F= -.61602473E+03 E0= -.61602473E+03  d E =-.136022E-28
```

Transport needs the bands' slopes within a few kT of each edge, which a uniform mesh smooths over where a valley is narrow. So the levels were found on a 6×6×6 mesh. No band bends sharply enough near an edge to need a finer spacing there. The mesh has 112 distinct k-points. 19 valence and 10 conduction bands come within 1.2 eV of the edges, and BoltzTraP2 fitted each by a Fourier series that reaches 104 Å in real space. The density, the levels and the fit took 2640 s on 16 CPUs (AMD EPYC).

These are the levels in eV that VASP returned at those k-points, beginning with the nearest to either edge. V1 is the highest valence level and C1 the lowest conduction level.

| k | V3 | V2 | V1 | C1 | C2 | C3 |
| --- | --- | --- | --- | --- | --- | --- |
| (0, 0.5, 0.5) | 3.1642 | 3.1979 | 3.2587 | 6.6126 | 6.8300 | 7.0606 |
| (0, 0.5, 0.333) | 3.1637 | 3.1892 | 3.2626 | 6.6134 | 6.8316 | 7.0642 |
| (0.5, 0, 0) | 3.1549 | 3.2899 | 3.3516 | 6.6453 | 6.7945 | 7.0479 |
| (0, 0.5, 0.167) | 3.1475 | 3.1872 | 3.2682 | 6.6148 | 6.8349 | 7.0718 |
| (0.167, −0.333, 0.167) | 3.1330 | 3.2223 | 3.2945 | 6.6150 | 6.8344 | 7.0722 |
| (0.167, −0.333, 0.333) | 3.1308 | 3.2087 | 3.2753 | 6.6150 | 6.8323 | 7.0673 |
| (0.167, −0.333, 0) | 3.1426 | 3.2246 | 3.3034 | 6.6154 | 6.8331 | 7.0731 |
| (0, 0.5, 0) | 3.1360 | 3.1922 | 3.2698 | 6.6155 | 6.8365 | 7.0759 |
| (0.167, −0.333, 0.5) | 3.1266 | 3.2175 | 3.2579 | 6.6156 | 6.8289 | 7.0636 |
| (0.167, −0.333, −0.167) | 3.1376 | 3.2176 | 3.2970 | 6.6159 | 6.8299 | 7.0692 |
| (0.167, −0.333, −0.333) | 3.1231 | 3.2199 | 3.2741 | 6.6161 | 6.8277 | 7.0646 |
| (0, 0.333, −0.167) | 3.1288 | 3.1852 | 3.2548 | 6.6192 | 6.8281 | 7.0709 |
| (0, 0.333, −0.333) | 3.1416 | 3.1855 | 3.2290 | 6.6195 | 6.8244 | 7.0637 |
| (0.5, 0.167, −0.333) | 3.0849 | 3.2327 | 3.3457 | 6.6550 | 6.7989 | 7.0686 |
| (0, 0.333, 0) | 3.1399 | 3.1932 | 3.2690 | 6.6200 | 6.8307 | 7.0785 |
| (0, 0.333, 0.5) | 3.1601 | 3.1818 | 3.2221 | 6.6207 | 6.8232 | 7.0629 |
| (0, 0.333, 0.167) | 3.1448 | 3.1953 | 3.2701 | 6.6213 | 6.8296 | 7.0780 |
| (0.5, 0, 0.167) | 3.1393 | 3.2857 | 3.3442 | 6.6460 | 6.7958 | 7.0514 |
| (0, 0.333, 0.333) | 3.1524 | 3.1834 | 3.2527 | 6.6216 | 6.8257 | 7.0695 |
| (0.5, 0.167, −0.167) | 3.1063 | 3.2475 | 3.3426 | 6.6530 | 6.7974 | 7.0610 |
| (0.167, −0.167, 0) | 3.1656 | 3.2169 | 3.2994 | 6.6232 | 6.8270 | 7.0730 |
| (0.167, −0.167, 0.167) | 3.1640 | 3.2113 | 3.2911 | 6.6235 | 6.8272 | 7.0712 |
| (0.167, 0.5, 0.5) | 3.1408 | 3.2037 | 3.2566 | 6.6237 | 6.8247 | 7.0719 |
| (0.167, 0.5, 0.333) | 3.1437 | 3.2162 | 3.2606 | 6.6238 | 6.8284 | 7.0792 |
| (0.167, 0.5, −0.333) | 3.1311 | 3.2023 | 3.2477 | 6.6238 | 6.8231 | 7.0705 |
| (0.167, 0.5, −0.167) | 3.1168 | 3.2102 | 3.2478 | 6.6239 | 6.8251 | 7.0751 |
| (0.167, 0.5, 0) | 3.1177 | 3.2232 | 3.2546 | 6.6240 | 6.8287 | 7.0821 |
| (0.167, 0.5, 0.167) | 3.1358 | 3.2258 | 3.2598 | 6.6240 | 6.8303 | 7.0850 |
| (0.167, −0.167, −0.167) | 3.1567 | 3.2105 | 3.2732 | 6.6249 | 6.8238 | 7.0701 |
| (0.333, −0.167, 0) | 3.1278 | 3.2750 | 3.3406 | 6.6304 | 6.8112 | 7.0596 |
| (0.167, −0.167, 0.333) | 3.1473 | 3.1856 | 3.2643 | 6.6253 | 6.8241 | 7.0669 |
| (0, 0.167, 0) | 3.1113 | 3.2039 | 3.2598 | 6.6263 | 6.8184 | 7.0873 |
| (0, 0.167, −0.167) | 3.1321 | 3.1821 | 3.2549 | 6.6263 | 6.8145 | 7.0796 |
| (0.333, −0.167, 0.167) | 3.1131 | 3.2772 | 3.3390 | 6.6312 | 6.8145 | 7.0631 |
| (0.167, −0.167, −0.333) | 3.1308 | 3.2077 | 3.2260 | 6.6269 | 6.8207 | 7.0659 |
| (0.167, −0.167, 0.5) | 3.1276 | 3.1661 | 3.2400 | 6.6270 | 6.8208 | 7.0645 |
| (0, 0, 0) | 3.1420 | 3.1718 | 3.2888 | 6.6281 | 6.8121 | 7.0940 |
| (0.5, 0.167, 0.5) | 3.0775 | 3.2390 | 3.3375 | 6.6555 | 6.7981 | 7.0742 |
| (0, 0.167, 0.167) | 3.1063 | 3.2032 | 3.2493 | 6.6293 | 6.8169 | 7.0865 |
| (0, 0.167, −0.333) | 3.1313 | 3.1707 | 3.2367 | 6.6293 | 6.8091 | 7.0724 |
| (0, 0, 0.167) | 3.1353 | 3.1685 | 3.2812 | 6.6301 | 6.8087 | 7.0898 |
| (0.333, 0.167, 0.5) | 3.1005 | 3.1510 | 3.3354 | 6.6768 | 6.7907 | 7.0851 |
| (0.333, −0.333, 0) | 3.1346 | 3.2469 | 3.3030 | 6.6307 | 6.8142 | 7.0740 |
| (0.333, −0.333, −0.167) | 3.1258 | 3.2464 | 3.2781 | 6.6309 | 6.8115 | 7.0730 |
| (0.5, 0.333, 0.5) | 3.1252 | 3.1799 | 3.3346 | 6.6710 | 6.7934 | 7.0933 |
| (0.333, −0.167, −0.167) | 3.1152 | 3.2722 | 3.3115 | 6.6311 | 6.8088 | 7.0593 |
| (0.5, 0.333, −0.333) | 3.1198 | 3.1841 | 3.3342 | 6.6707 | 6.7939 | 7.0866 |
| (0.333, −0.333, 0.167) | 3.1241 | 3.2471 | 3.3177 | 6.6320 | 6.8172 | 7.0780 |
| (0, 0.167, 0.5) | 3.1392 | 3.1705 | 3.2140 | 6.6323 | 6.8075 | 7.0717 |
| (0, 0.167, 0.333) | 3.1331 | 3.1738 | 3.2278 | 6.6325 | 6.8114 | 7.0781 |
| (0.333, −0.333, −0.333) | 3.1049 | 3.2405 | 3.2760 | 6.6325 | 6.8116 | 7.0755 |
| (0.333, −0.167, −0.333) | 3.0940 | 3.2662 | 3.2800 | 6.6326 | 6.8094 | 7.0624 |
| (0.333, −0.167, 0.333) | 3.0980 | 3.2777 | 3.3052 | 6.6327 | 6.8151 | 7.0664 |
| (0.333, −0.167, 0.5) | 3.0940 | 3.2601 | 3.2832 | 6.6334 | 6.8125 | 7.0659 |
| (0.333, −0.333, 0.333) | 3.1138 | 3.2460 | 3.3089 | 6.6335 | 6.8176 | 7.0809 |
| (0.333, −0.333, 0.5) | 3.1074 | 3.2396 | 3.2916 | 6.6337 | 6.8146 | 7.0793 |
| (0, 0, 0.333) | 3.1235 | 3.1708 | 3.2660 | 6.6340 | 6.8021 | 7.0823 |
| (0.333, 0.167, 0.333) | 3.1363 | 3.1842 | 3.3312 | 6.6743 | 6.7925 | 7.0900 |
| (0, 0, 0.5) | 3.1161 | 3.1721 | 3.2596 | 6.6359 | 6.7989 | 7.0790 |
| (0.167, 0, 0) | 3.1694 | 3.2103 | 3.2638 | 6.6390 | 6.8131 | 7.0848 |
| (0.5, 0.167, 0) | 3.1278 | 3.2694 | 3.3259 | 6.6514 | 6.7952 | 7.0590 |
| (0.167, 0, 0.167) | 3.1657 | 3.2048 | 3.2794 | 6.6402 | 6.8125 | 7.0858 |
| (0.167, 0, −0.167) | 3.1405 | 3.2064 | 3.2337 | 6.6409 | 6.8091 | 7.0794 |
| (0.167, 0.333, −0.167) | 3.1173 | 3.1833 | 3.2212 | 6.6415 | 6.8102 | 7.0813 |
| (0.167, 0.333, 0) | 3.1104 | 3.2035 | 3.2394 | 6.6416 | 6.8141 | 7.0910 |
| (0.5, 0, 0.333) | 3.1064 | 3.2844 | 3.3240 | 6.6476 | 6.7979 | 7.0585 |
| (0.5, 0.167, 0.333) | 3.1043 | 3.2599 | 3.3240 | 6.6539 | 6.7960 | 7.0719 |
| (0.333, 0, 0.167) | 3.1493 | 3.2754 | 3.3232 | 6.6478 | 6.8072 | 7.0662 |
| (0.167, 0, 0.333) | 3.1254 | 3.1747 | 3.2854 | 6.6435 | 6.8079 | 7.0813 |
| (0.167, 0.333, −0.333) | 3.1317 | 3.1773 | 3.2181 | 6.6436 | 6.8080 | 7.0762 |
| (0.167, 0.333, 0.167) | 3.1304 | 3.2040 | 3.2593 | 6.6437 | 6.8159 | 7.0965 |
| (0.167, 0, −0.333) | 3.1256 | 3.1595 | 3.2450 | 6.6441 | 6.8047 | 7.0756 |
| (0.167, 0, 0.5) | 3.1046 | 3.1464 | 3.2734 | 6.6454 | 6.8042 | 7.0765 |
| (0.167, 0.333, 0.5) | 3.1307 | 3.1786 | 3.2409 | 6.6457 | 6.8097 | 7.0794 |
| (0.167, 0.333, 0.333) | 3.1332 | 3.1909 | 3.2603 | 6.6458 | 6.8137 | 7.0896 |
| (0.333, 0, 0) | 3.1432 | 3.2732 | 3.3171 | 6.6471 | 6.8050 | 7.0610 |
| (0.333, 0.167, −0.333) | 3.1130 | 3.1441 | 3.3179 | 6.6760 | 6.7894 | 7.0769 |
| (0.5, 0, 0.5) | 3.0886 | 3.2872 | 3.3103 | 6.6483 | 6.7988 | 7.0622 |
| (0.333, 0, 0.333) | 3.1225 | 3.2502 | 3.3173 | 6.6497 | 6.8071 | 7.0700 |
| (0.333, 0, −0.167) | 3.1121 | 3.2430 | 3.3038 | 6.6484 | 6.8031 | 7.0599 |
| (0.167, 0.167, 0) | 3.1512 | 3.1702 | 3.2724 | 6.6492 | 6.8036 | 7.0938 |
| (0.333, 0.5, 0) | 3.1395 | 3.2045 | 3.2506 | 6.6493 | 6.8061 | 7.0880 |
| (0.333, 0.5, −0.167) | 3.1646 | 3.1857 | 3.2245 | 6.6498 | 6.8042 | 7.0848 |
| (0.167, 0.167, −0.167) | 3.1318 | 3.1842 | 3.2484 | 6.6503 | 6.7991 | 7.0840 |
| (0.333, 0, −0.333) | 3.0798 | 3.1955 | 3.3069 | 6.6503 | 6.8033 | 7.0637 |
| (0.333, 0, 0.5) | 3.0866 | 3.2009 | 3.3145 | 6.6509 | 6.8052 | 7.0687 |
| (0.333, 0.5, 0.167) | 3.1256 | 3.2049 | 3.2893 | 6.6514 | 6.8087 | 7.0934 |
| (0.5, 0.5, 0.5) | 3.1472 | 3.1850 | 3.3140 | 6.6800 | 6.7886 | 7.0998 |
| (0.5, 0.167, 0.167) | 3.1295 | 3.2769 | 3.3139 | 6.6519 | 6.7947 | 7.0644 |
| (0.167, 0.167, 0.167) | 3.1310 | 3.1825 | 3.2877 | 6.6519 | 6.8042 | 7.0986 |
| (0.333, 0.5, −0.333) | 3.1448 | 3.1812 | 3.2515 | 6.6524 | 6.8047 | 7.0861 |
| (0.333, 0.5, 0.333) | 3.1270 | 3.2028 | 3.3013 | 6.6539 | 6.8093 | 7.0954 |
| (0.167, 0.167, −0.333) | 3.1141 | 3.1784 | 3.2521 | 6.6541 | 6.7954 | 7.0791 |
| (0.333, 0.5, 0.5) | 3.1291 | 3.1913 | 3.2865 | 6.6544 | 6.8072 | 7.0911 |
| (0.167, 0.167, 0.333) | 3.1020 | 3.1812 | 3.2882 | 6.6558 | 6.8004 | 7.0916 |
| (0.5, 0.333, 0.333) | 3.1487 | 3.1933 | 3.3092 | 6.6680 | 6.7916 | 7.0925 |
| (0.167, 0.167, 0.5) | 3.0928 | 3.1739 | 3.2745 | 6.6569 | 6.7959 | 7.0824 |
| (0.333, 0.333, 0.333) | 3.1123 | 3.2028 | 3.3082 | 6.6782 | 6.7917 | 7.1020 |
| (0.5, 0.333, −0.167) | 3.1394 | 3.2029 | 3.3082 | 6.6674 | 6.7925 | 7.0796 |
| (0.333, 0.333, 0.5) | 3.0985 | 3.1887 | 3.3049 | 6.6803 | 6.7899 | 7.0951 |
| (0.333, 0.167, 0.167) | 3.1682 | 3.2205 | 3.3022 | 6.6711 | 6.7933 | 7.0862 |
| (0.5, 0.333, 0) | 3.1731 | 3.2232 | 3.2635 | 6.6644 | 6.7907 | 7.0791 |
| (0.5, 0.333, 0.167) | 3.1759 | 3.2166 | 3.2660 | 6.6647 | 6.7903 | 7.0853 |
| (0.5, 0.5, 0.333) | 3.1412 | 3.1913 | 3.3008 | 6.6777 | 6.7880 | 7.0967 |
| (0.333, 0.167, 0) | 3.1687 | 3.2384 | 3.2642 | 6.6704 | 6.7919 | 7.0775 |
| (0.5, 0.5, 0) | 3.1652 | 3.2123 | 3.2244 | 6.6709 | 6.7861 | 7.0885 |
| (0.333, 0.333, 0) | 3.1475 | 3.1935 | 3.2442 | 6.6723 | 6.7897 | 7.0904 |
| (0.333, 0.167, −0.167) | 3.1425 | 3.1860 | 3.2882 | 6.6728 | 6.7899 | 7.0731 |
| (0.5, 0.5, 0.167) | 3.1429 | 3.2004 | 3.2639 | 6.6732 | 6.7868 | 7.0911 |
| (0.333, 0.333, 0.167) | 3.1320 | 3.2019 | 3.2865 | 6.6742 | 6.7916 | 7.0994 |
| (0.333, 0.333, −0.167) | 3.1237 | 3.1907 | 3.2373 | 6.6746 | 6.7880 | 7.0847 |
| (0.333, 0.333, −0.333) | 3.1060 | 3.1767 | 3.2785 | 6.6786 | 6.7881 | 7.0869 |

BoltzTraP2 returned 3.3530 eV for the valence band's top and 6.6126 eV for the conduction band's bottom. Their difference is a gap of 3.260 eV, against 3.258 eV in the run that relaxed the cell, which had rVV10 and other settings. A semilocal gap is too narrow, and a hybrid functional widens it by mixing in exact exchange. In separate runs in our DFT code, the dielectric-dependent hybrid of r²SCAN made this state's gap 2.032 eV wider than r²SCAN did, so for transport the two sides were moved that much further apart. That matters only for carriers that heat excites across it, and leaves the masses as they are.

A series can swing between its points, so 40 further k-points beside the edges were calculated and kept out of the fit:

| k | V1 calculated | V1 fitted | C1 calculated | C1 fitted |
| --- | --- | --- | --- | --- |
| (0.005, 0.488, 0.159) | 3.2697 | 3.2691 | 6.6150 | 6.6150 |
| (−0.026, 0.491, 0.185) | 3.2672 | 3.2682 | 6.6149 | 6.6148 |
| (−0.016, −0.468, 0.12) | 3.2652 | 3.2660 | 6.6157 | 6.6156 |
| (−0.068, −0.441, 0.205) | 3.2478 | 3.2491 | 6.6192 | 6.6190 |
| (0.005, 0.488, 0.326) | 3.2648 | 3.2641 | 6.6136 | 6.6136 |
| (−0.026, 0.491, 0.352) | 3.2614 | 3.2622 | 6.6134 | 6.6135 |
| (−0.016, −0.468, 0.286) | 3.2568 | 3.2586 | 6.6143 | 6.6144 |
| (−0.068, −0.441, 0.371) | 3.2405 | 3.2416 | 6.6184 | 6.6184 |
| (0.005, 0.488, 0.493) | 3.2585 | 3.2584 | 6.6127 | 6.6127 |
| (−0.026, 0.491, −0.481) | 3.2590 | 3.2587 | 6.6127 | 6.6128 |
| (−0.016, −0.468, 0.453) | 3.2543 | 3.2546 | 6.6134 | 6.6135 |
| (−0.068, −0.441, −0.462) | 3.2526 | 3.2497 | 6.6184 | 6.6185 |
| (0.171, −0.345, 0.159) | 3.2941 | 3.2940 | 6.6152 | 6.6152 |
| (0.14, −0.342, 0.185) | 3.2870 | 3.2874 | 6.6142 | 6.6143 |
| (0.15, −0.302, 0.12) | 3.2992 | 3.2993 | 6.6152 | 6.6153 |
| (0.099, −0.274, 0.205) | 3.2734 | 3.2735 | 6.6166 | 6.6168 |
| (0.171, −0.345, 0.326) | 3.2769 | 3.2770 | 6.6151 | 6.6151 |
| (0.14, −0.342, 0.352) | 3.2677 | 3.2674 | 6.6142 | 6.6142 |
| (0.15, −0.302, 0.286) | 3.2776 | 3.2769 | 6.6153 | 6.6153 |
| (0.099, −0.274, 0.371) | 3.2443 | 3.2433 | 6.6176 | 6.6177 |
| (0.338, −0.178, −0.007) | 3.3394 | 3.3394 | 6.6302 | 6.6302 |
| (0.307, −0.175, 0.019) | 3.3395 | 3.3391 | 6.6279 | 6.6280 |
| (0.317, −0.135, −0.047) | 3.3321 | 3.3326 | 6.6316 | 6.6316 |
| (0.265, −0.108, 0.038) | 3.3248 | 3.3225 | 6.6320 | 6.6318 |
| (−0.495, −0.012, −0.007) | 3.3513 | 3.3513 | 6.6454 | 6.6454 |
| (0.474, −0.009, 0.019) | 3.3513 | 3.3513 | 6.6452 | 6.6452 |
| (0.484, 0.032, −0.047) | 3.3495 | 3.3499 | 6.6462 | 6.6462 |
| (0.432, 0.059, 0.038) | 3.3354 | 3.3351 | 6.6507 | 6.6506 |
| (−0.495, −0.012, 0.159) | 3.3455 | 3.3456 | 6.6461 | 6.6461 |
| (0.474, −0.009, 0.185) | 3.3431 | 3.3435 | 6.6460 | 6.6460 |
| (0.484, 0.032, 0.12) | 3.3446 | 3.3443 | 6.6465 | 6.6464 |
| (0.432, 0.059, 0.205) | 3.3295 | 3.3319 | 6.6516 | 6.6516 |
| (−0.495, 0.155, −0.341) | 3.3444 | 3.3436 | 6.6534 | 6.6533 |
| (0.474, 0.158, −0.315) | 3.3458 | 3.3471 | 6.6585 | 6.6585 |
| (0.484, 0.199, −0.38) | 3.3471 | 3.3486 | 6.6614 | 6.6615 |
| (0.432, 0.226, −0.295) | 3.3363 | 3.3384 | 6.6734 | 6.6733 |
| (−0.495, 0.155, −0.174) | 3.3448 | 3.3448 | 6.6514 | 6.6514 |
| (0.474, 0.158, −0.148) | 3.3376 | 3.3371 | 6.6564 | 6.6564 |
| (0.484, 0.199, −0.214) | 3.3402 | 3.3414 | 6.6594 | 6.6596 |
| (0.432, 0.226, −0.129) | 3.3085 | 3.3062 | 6.6703 | 6.6701 |

Over all the bands, weighted by how near each level is to its edge, the root mean square miss is 1.9 meV. The series overshoots the calculated edges by 1 meV at most.

### Valleys and band edges

A valley is a minimum of a band's distance from the gap. Minima with a barrier of under 15 meV between them count as one valley, which is placed at a point of symmetry if it holds one, and its depth is that of its lowest point. These lie within 0.3 eV of their edge. Copies are those that symmetry makes, less any that are joined in that way, and more copies or bands hold more carriers at the same energy.

| Carriers | k | Depth (eV) | Copies | Bands |
| --- | --- | --- | --- | --- |
| holes | (0.5, 0, 0) | 0.000 | 1 | 1 |
| holes | (0.5, 0, 0) | 0.060 | 1 | 1 |
| holes | (−0.483, 0.367, 0.104) | 0.172 | 2 | 1 |
| holes | (0.267, 0.3, −0.083) | 0.244 | 2 | 1 |
| holes | (0.25, −0.067, 0) | 0.248 | 1 | 1 |
| electrons | (0, 0.5, 0.5) | 0.000 | 1 | 1 |
| electrons | (0.5, 0.5, 0) | 0.172 | 1 | 1 |

The highest valence band is 0.14 eV wide among the calculated points, and the lowest conduction band 0.07 eV.

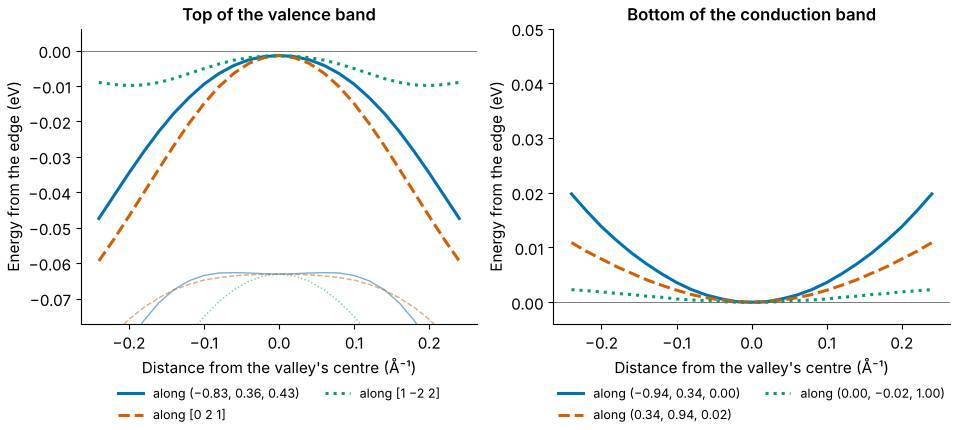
The interpolated bands of Al2ZnW3O13 (S4) near each edge, in r²SCAN, along the three principal axes of that side's conductivity. Thick lines are the band at the edge, and thin ones any of the next three that come into view. The two panels have their own scales.

The band at the holes' edge, in eV from that edge, through k = (0.5, 0, 0):

| Distance (Å⁻¹) | Along (−0.83, 0.36, 0.43) | Along [0 2 1] | Along [1 −2 2] |
| --- | --- | --- | --- |
| −0.24 | −0.0474 | −0.0594 | −0.0090 |
| −0.22 | −0.0410 | −0.0533 | −0.0096 |
| −0.20 | −0.0346 | −0.0468 | −0.0099 |
| −0.18 | −0.0285 | −0.0401 | −0.0097 |
| −0.16 | −0.0228 | −0.0334 | −0.0090 |
| −0.14 | −0.0177 | −0.0268 | −0.0079 |
| −0.12 | −0.0133 | −0.0206 | −0.0065 |
| −0.10 | −0.0095 | −0.0150 | −0.0051 |
| −0.08 | −0.0065 | −0.0102 | −0.0038 |
| −0.06 | −0.0042 | −0.0064 | −0.0027 |
| −0.04 | −0.0026 | −0.0036 | −0.0020 |
| −0.02 | −0.0017 | −0.0020 | −0.0016 |
| 0.00 | −0.0014 | −0.0014 | −0.0014 |
| 0.02 | −0.0017 | −0.0020 | −0.0016 |
| 0.04 | −0.0026 | −0.0036 | −0.0020 |
| 0.06 | −0.0042 | −0.0064 | −0.0027 |
| 0.08 | −0.0065 | −0.0102 | −0.0038 |
| 0.10 | −0.0095 | −0.0150 | −0.0051 |
| 0.12 | −0.0133 | −0.0206 | −0.0065 |
| 0.14 | −0.0177 | −0.0268 | −0.0079 |
| 0.16 | −0.0228 | −0.0334 | −0.0090 |
| 0.18 | −0.0285 | −0.0401 | −0.0097 |
| 0.20 | −0.0346 | −0.0468 | −0.0099 |
| 0.22 | −0.0410 | −0.0533 | −0.0096 |
| 0.24 | −0.0474 | −0.0594 | −0.0090 |

Its rise is its mean move away from the gap at ±0.04 Å⁻¹, and a parabola has m/mₑ = 3.81 eV Å² × k² over that rise. These masses are the fitted series' at this one point, and the next section's average over all the warm carriers. A rise that is smaller than the fit's miss of 1.9 meV gives only a rough one.

| Along | Rise (meV) | Mass (mₑ) |
| --- | --- | --- |
| (−0.83, 0.36, 0.43) | 1.20 | 5.1 |
| [0 2 1] | 2.20 | 2.8 |
| [1 −2 2] | 0.60 | 10 |

The band at the electrons' edge, in eV from that edge, through k = (0, 0.5, 0.5):

| Distance (Å⁻¹) | Along (−0.94, 0.34, 0.00) | Along (0.34, 0.94, 0.02) | Along (0.00, −0.02, 1.00) |
| --- | --- | --- | --- |
| −0.24 | 0.0198 | 0.0109 | 0.0023 |
| −0.22 | 0.0167 | 0.0093 | 0.0021 |
| −0.20 | 0.0138 | 0.0079 | 0.0019 |
| −0.18 | 0.0113 | 0.0065 | 0.0016 |
| −0.16 | 0.0090 | 0.0053 | 0.0014 |
| −0.14 | 0.0070 | 0.0041 | 0.0011 |
| −0.12 | 0.0052 | 0.0031 | 0.0009 |
| −0.10 | 0.0036 | 0.0022 | 0.0006 |
| −0.08 | 0.0023 | 0.0014 | 0.0004 |
| −0.06 | 0.0013 | 0.0008 | 0.0003 |
| −0.04 | 0.0006 | 0.0004 | 0.0001 |
| −0.02 | 0.0001 | 0.0001 | 0.0000 |
| 0.00 | 0.0000 | 0.0000 | 0.0000 |
| 0.02 | 0.0001 | 0.0001 | 0.0000 |
| 0.04 | 0.0006 | 0.0004 | 0.0001 |
| 0.06 | 0.0013 | 0.0008 | 0.0003 |
| 0.08 | 0.0023 | 0.0014 | 0.0004 |
| 0.10 | 0.0036 | 0.0022 | 0.0006 |
| 0.12 | 0.0052 | 0.0031 | 0.0009 |
| 0.14 | 0.0070 | 0.0041 | 0.0011 |
| 0.16 | 0.0090 | 0.0053 | 0.0014 |
| 0.18 | 0.0113 | 0.0065 | 0.0016 |
| 0.20 | 0.0138 | 0.0079 | 0.0019 |
| 0.22 | 0.0167 | 0.0093 | 0.0021 |
| 0.24 | 0.0198 | 0.0109 | 0.0023 |

Its rises and masses are found in the same way. A rise that is smaller than the fit's miss gives only a rough mass.

| Along | Rise (meV) | Mass (mₑ) |
| --- | --- | --- |
| (−0.94, 0.34, 0.00) | 0.60 | 10 |
| (0.34, 0.94, 0.02) | 0.40 | 15 |
| (0.00, −0.02, 1.00) | 0.10 | flat |

### Effective masses

The mass that counts for conduction averages over every valley and band that the carriers occupy. With one time τ between collisions, σ = ne²τ/m, so the calculated σ/τ and n give the tensor 1/m without any knowledge of τ.

For holes at 300 K, BoltzTraP2 returned these densities and conductivities, with σ/τ in 10¹⁶ S/(m s):

| Fermi level into the band (eV) | Holes per cm³ | xx | xy | xz | yy | yz | zz |
| --- | --- | --- | --- | --- | --- | --- | --- |
| −0.280 | 1.27×10¹⁶ | 0.0075 | −0.0009 | −0.0015 | 0.0049 | 0.0014 | 0.0045 |
| −0.260 | 2.76×10¹⁶ | 0.0162 | −0.0019 | −0.0033 | 0.0106 | 0.0031 | 0.0098 |
| −0.240 | 5.98×10¹⁶ | 0.0352 | −0.0042 | −0.0071 | 0.0229 | 0.0068 | 0.0212 |
| −0.220 | 1.30×10¹⁷ | 0.0763 | −0.0091 | −0.0154 | 0.0496 | 0.0147 | 0.0459 |
| −0.200 | 2.81×10¹⁷ | 0.1654 | −0.0197 | −0.0335 | 0.1075 | 0.0319 | 0.0996 |
| −0.180 | 6.09×10¹⁷ | 0.3585 | −0.0426 | −0.0726 | 0.2330 | 0.0692 | 0.2158 |
| −0.160 | 1.32×10¹⁸ | 0.7766 | −0.0923 | −0.1572 | 0.5048 | 0.1498 | 0.4675 |
| −0.140 | 2.86×10¹⁸ | 1.6814 | −0.1999 | −0.3404 | 1.0929 | 0.3242 | 1.0123 |
| −0.120 | 6.18×10¹⁸ | 3.6357 | −0.4326 | −0.7363 | 2.3629 | 0.7005 | 2.1887 |
| −0.100 | 1.33×10¹⁹ | 7.8391 | −0.9343 | −1.5889 | 5.0937 | 1.5073 | 4.7191 |
| −0.080 | 2.87×10¹⁹ | 16.7996 | −2.0094 | −3.4109 | 10.9119 | 3.2168 | 10.1130 |
| −0.060 | 6.11×10¹⁹ | 35.5483 | −4.2843 | −7.2425 | 23.0721 | 6.7474 | 21.3985 |

Between those rows, the 1.0×10¹⁷ holes per cm³ of a net doping of 10¹⁷ have this σ/τ, in the same unit:

```
    0.058883    -0.006997    -0.011917
   -0.006997     0.038275     0.011363
   -0.011917     0.011363     0.035448
```

Dividing by ne²/mₑ = 0.2818, also in that unit, gives 1/m in 1/mₑ:

```
    0.20896    -0.02483    -0.04229
   -0.02483     0.13583     0.04032
   -0.04229     0.04032     0.12580
```

Its principal masses are 4.1 along (0.83, −0.36, −0.43), 7.1 along [0 2 1] and 11 along [1 −2 2]. The conductivity mass of grains side by side is their harmonic mean, 6.38 mₑ. The Fermi level lies 0.227 eV from the edge, inside the gap, where one parabolic band of free electrons would hold 3.90×10¹⁵ per cm³. The density-of-states mass is therefore (1.00×10¹⁷/3.90×10¹⁵)^(2/3) = 8.70 mₑ.

With four different tenths of the k-points left out of the fit, though never the two at the edges, the conductivity mass is 6.445, 6.470, 6.429 and 6.474. Its largest change, 0.099 mₑ, is taken as the error from the sampling.

For electrons at 300 K, BoltzTraP2 returned these densities and conductivities, with σ/τ in 10¹⁶ S/(m s):

| Fermi level into the band (eV) | Electrons per cm³ | xx | xy | xz | yy | yz | zz |
| --- | --- | --- | --- | --- | --- | --- | --- |
| −0.310 | 1.10×10¹⁶ | 0.0017 | −0.0003 | 0.0000 | 0.0010 | 0.0000 | 0.0000 |
| −0.290 | 2.38×10¹⁶ | 0.0037 | −0.0007 | 0.0000 | 0.0021 | 0.0000 | 0.0001 |
| −0.270 | 5.17×10¹⁶ | 0.0080 | −0.0014 | 0.0000 | 0.0045 | 0.0001 | 0.0002 |
| −0.250 | 1.12×10¹⁷ | 0.0174 | −0.0031 | 0.0000 | 0.0097 | 0.0001 | 0.0003 |
| −0.230 | 2.43×10¹⁷ | 0.0377 | −0.0068 | 0.0000 | 0.0211 | 0.0003 | 0.0007 |
| −0.210 | 5.26×10¹⁷ | 0.0817 | −0.0146 | 0.0000 | 0.0458 | 0.0007 | 0.0016 |
| −0.190 | 1.14×10¹⁸ | 0.1770 | −0.0317 | −0.0001 | 0.0992 | 0.0015 | 0.0035 |
| −0.170 | 2.47×10¹⁸ | 0.3834 | −0.0687 | −0.0001 | 0.2148 | 0.0032 | 0.0076 |
| −0.150 | 5.35×10¹⁸ | 0.8301 | −0.1487 | −0.0003 | 0.4650 | 0.0069 | 0.0164 |
| −0.130 | 1.16×10¹⁹ | 1.7947 | −0.3214 | −0.0007 | 1.0050 | 0.0149 | 0.0355 |
| −0.110 | 2.50×10¹⁹ | 3.8679 | −0.6927 | −0.0015 | 2.1647 | 0.0320 | 0.0766 |
| −0.090 | 5.37×10¹⁹ | 8.2813 | −1.4827 | −0.0034 | 4.6286 | 0.0684 | 0.1639 |

Between those rows, the 1.0×10¹⁷ electrons per cm³ of a net doping of 10¹⁷ have this σ/τ, in the same unit:

```
    0.015519    -0.002780    -0.000006
   -0.002780     0.008695     0.000129
   -0.000006     0.000129     0.000307
```

Dividing by ne²/mₑ = 0.2818, also in that unit, gives 1/m in 1/mₑ:

```
    0.05507    -0.00987    -0.00002
   -0.00987     0.03086     0.00046
   -0.00002     0.00046     0.00109
```

Its principal masses are 17 along (0.94, −0.34, 0.00), over 30 along (0.34, 0.94, 0.02) and over 30 along (0.00, −0.02, 1.00). The conductivity mass of grains side by side is their harmonic mean, 34.5 mₑ, which says only that the band is flat and its carriers are localised. The Fermi level lies 0.253 eV from the edge, inside the gap, where one parabolic band of free electrons would hold 1.41×10¹⁵ per cm³. The density-of-states mass is therefore (1.00×10¹⁷/1.41×10¹⁵)^(2/3) = 17.1 mₑ.

With four different tenths of the k-points left out of the fit, though never the two at the edges, the conductivity mass is 34.56, 34.47, 34.58 and 34.51. Its largest change, 0.10 mₑ, is taken as the error from the sampling. BoltzTraP2's four fits and sums, for both carriers, took 37 s on 4 CPUs (Intel Xeon).

Hotter carriers reach further from the edge, where a band is no longer a parabola and other valleys begin:

| Carriers | T (K) | Lightest | Middle | Heaviest | Conductivity mass | Density-of-states mass |
| --- | --- | --- | --- | --- | --- | --- |
| holes | 300 | 4.14 | 7.08 | 11.4 | 6.38 | 8.70 |
| holes | 600 | 7.17 | 13.8 | 17.0 | 11.1 | 8.63 |
| holes | 900 | 11.0 | 21.4 | 23.7 | 16.6 | 8.35 |
| electrons | 300 | 17.1 | over 30 | over 30 | over 30 | 17.1 |
| electrons | 600 | 29.1 | over 30 | over 30 | over 30 | 11.5 |
| electrons | 900 | over 30 | over 30 | over 30 | over 30 | 9.00 |

### The undoped crystal

A band holds carriers as N = 2(m kT/2πħ²)^(3/2) levels at its edge would, with m the density-of-states mass above. Heat then excites nᵢ = √(N_c N_v) exp(−E_g/2kT) of each kind. The gap is 3.260 + 2.032 = 5.292 eV, with the correction from the dielectric-dependent hybrid of r²SCAN, and is kept at its value for atoms at rest. Hybrids differ in how much exact exchange they mix in, and so in the gap. In the calculation of this polymorph's optics, HSE06 widens it by 4.329 − 3.258 = 1.071 eV. That would multiply nᵢ at 300 K by exp((2.032 − 1.071) eV/2kT), which is about 1.2×10⁸, and shows how uncertain nᵢ is.

| T (K) | N_c (per cm³) | N_v (per cm³) | E_g/2kT | nᵢ (per cm³) | Fermi level above the valence top (eV) |
| --- | --- | --- | --- | --- | --- |
| 300 | 1.77×10²¹ | 6.43×10²⁰ | 102.34 | 3.81×10⁻²⁴ | 2.633 |
| 600 | 2.78×10²¹ | 1.80×10²¹ | 51.17 | 0.134 | 2.635 |
| 900 | 3.52×10²¹ | 3.15×10²¹ | 34.11 | 5.09×10⁶ | 2.641 |

### Limits

A mass's error bar is its largest change when a tenth of the k-points is left out of the fit. That covers the sampling alone, and not the functional or the model. Spin–orbit coupling is left out of S4, though heavy elements make up much of a band edge in the run that relaxed the cell, so that side's mass is uncertain. No Boltzmann mobility is given for holes. The holes' conductivity mass is over 3 electron masses, so they would go only about an atomic spacing between collisions, and band transport doesn't describe them. No Boltzmann mobility is given for electrons. The electrons' conductivity mass is over 3 electron masses, so they would go only about an atomic spacing between collisions, and band transport doesn't describe them. Whether the crystal can be doped is a question for its defects.

## Thermoelectric transport in Al2ZnW3O13 (S4)

The bands are VASP's, in r²SCAN, with a Hubbard U where the polymorph has one.

The values are those of state S4, which stands for the polymorph. The bands, and any rates of scattering, are those of the calculation of the carriers.

### From the bands alone

The Seebeck coefficient S is the mean entropy that a carrier takes with it, over its charge. It depends on how the time between collisions changes with energy, and not on its size, so with few carriers, all of one kind, the bands nearly settle it. Rigid bands are filled to each doping. Two simple models show how much it hangs on the scattering: one time for all carriers, and a rate in proportion to the density of states, as sound waves give. σ/τ is the conductivity for each second of that one time. A mean S is tr(σS)/tr σ, in which each direction counts by its conductivity, so off-diagonal terms can put it outside the three entries shown. The second model's rate can turn the sign of S, which is that model's doing and no prediction. Where heat excites about as many carriers as the doping gives, electrons and holes cancel in S, which then hangs on the gap and on the ratio of their times.

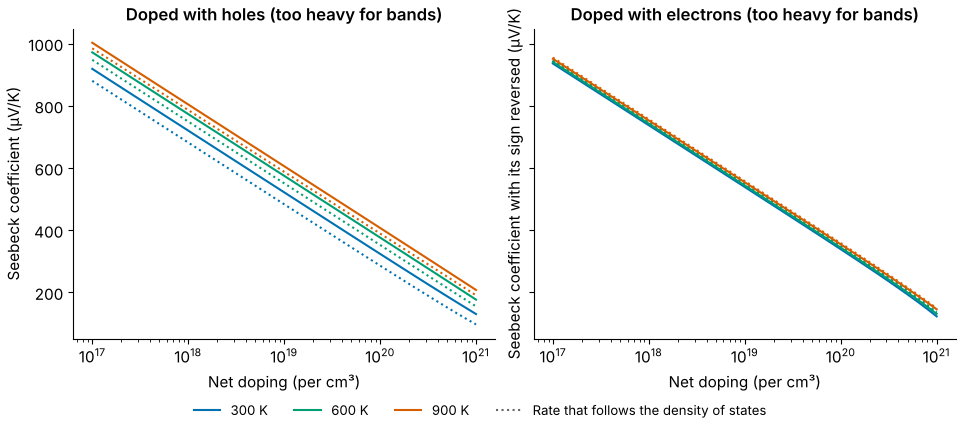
The Seebeck coefficient of Al2ZnW3O13 (S4) from its bands alone, for grains side by side. Solid lines give every carrier the same time between collisions, and dotted ones a rate of scattering in proportion to the density of states. Where the carriers are too heavy for bands, the values are only formal.

With holes, which are too heavy for band transport, so that these are formal values, BoltzTraP2's sums give the following, with S in μV/K:

| T (K) | Net doping per cm³ | Fermi level into the band (eV) | S xx | S yy | S zz | Mean S | Mean S in the second model | σ/τ (S/(m s)) |
| --- | --- | --- | --- | --- | --- | --- | --- | --- |
| 300 | 10¹⁷ | −0.227 | +915 | +925 | +922 | +919 | +880 | 4.42×10¹⁴ |
| 300 | 3×10¹⁷ | −0.198 | +821 | +831 | +827 | +824 | +786 | 1.33×10¹⁵ |
| 300 | 10¹⁸ | −0.167 | +717 | +727 | +724 | +720 | +682 | 4.42×10¹⁵ |
| 300 | 3×10¹⁸ | −0.139 | +622 | +632 | +629 | +626 | +587 | 1.33×10¹⁶ |
| 300 | 10¹⁹ | −0.108 | +518 | +529 | +525 | +522 | +484 | 4.41×10¹⁶ |
| 300 | 3×10¹⁹ | −0.079 | +424 | +434 | +431 | +427 | +389 | 1.32×10¹⁷ |
| 300 | 10²⁰ | −0.047 | +320 | +331 | +327 | +324 | +286 | 4.33×10¹⁷ |
| 300 | 3×10²⁰ | −0.016 | +226 | +238 | +233 | +230 | +194 | 1.24×10¹⁸ |
| 300 | 10²¹ | +0.025 | +123 | +141 | +131 | +131 | +97 | 3.58×10¹⁸ |
| 600 | 10¹⁷ | −0.507 | +965 | +978 | +977 | +972 | +948 | 2.54×10¹⁴ |
| 600 | 3×10¹⁷ | −0.450 | +870 | +883 | +883 | +877 | +853 | 7.63×10¹⁴ |
| 600 | 10¹⁸ | −0.388 | +767 | +779 | +779 | +773 | +749 | 2.54×10¹⁵ |
| 600 | 3×10¹⁸ | −0.331 | +672 | +685 | +684 | +679 | +655 | 7.62×10¹⁵ |
| 600 | 10¹⁹ | −0.268 | +568 | +581 | +580 | +575 | +551 | 2.54×10¹⁶ |
| 600 | 3×10¹⁹ | −0.211 | +474 | +486 | +486 | +480 | +456 | 7.59×10¹⁶ |
| 600 | 10²⁰ | −0.148 | +370 | +382 | +382 | +376 | +353 | 2.51×10¹⁷ |
| 600 | 3×10²⁰ | −0.090 | +274 | +287 | +287 | +281 | +258 | 7.30×10¹⁷ |
| 600 | 10²¹ | −0.020 | +169 | +182 | +184 | +177 | +155 | 2.20×10¹⁸ |
| 900 | 10¹⁷ | −0.803 | +996 | +1006 | +1014 | +1003 | +985 | 1.69×10¹⁴ |
| 900 | 3×10¹⁷ | −0.718 | +901 | +911 | +919 | +908 | +890 | 5.08×10¹⁴ |
| 900 | 10¹⁸ | −0.625 | +797 | +807 | +815 | +804 | +786 | 1.69×10¹⁵ |
| 900 | 3×10¹⁸ | −0.539 | +702 | +713 | +721 | +710 | +692 | 5.08×10¹⁵ |
| 900 | 10¹⁹ | −0.446 | +599 | +609 | +617 | +606 | +588 | 1.69×10¹⁶ |
| 900 | 3×10¹⁹ | −0.361 | +504 | +514 | +522 | +511 | +493 | 5.06×10¹⁶ |
| 900 | 10²⁰ | −0.267 | +400 | +410 | +418 | +407 | +389 | 1.67×10¹⁷ |
| 900 | 3×10²⁰ | −0.179 | +305 | +315 | +324 | +312 | +295 | 4.91×10¹⁷ |
| 900 | 10²¹ | −0.080 | +200 | +211 | +220 | +208 | +191 | 1.51×10¹⁸ |

With four different tenths of the k-points left out of the fit, the mean S at 300 K and 10¹⁹ holes per cm³ is +521.0, +522.4, +521.6 and +522.2.

With electrons, which are too heavy for band transport, so that these are formal values, BoltzTraP2's sums give the following, with S in μV/K:

| T (K) | Net doping per cm³ | Fermi level into the band (eV) | S xx | S yy | S zz | Mean S | Mean S in the second model | σ/τ (S/(m s)) |
| --- | --- | --- | --- | --- | --- | --- | --- | --- |
| 300 | 10¹⁷ | −0.253 | −938 | −931 | −941 | −936 | −945 | 8.17×10¹³ |
| 300 | 3×10¹⁷ | −0.225 | −843 | −836 | −847 | −841 | −850 | 2.45×10¹⁴ |
| 300 | 10¹⁸ | −0.193 | −740 | −732 | −743 | −737 | −746 | 8.17×10¹⁴ |
| 300 | 3×10¹⁸ | −0.165 | −645 | −637 | −648 | −643 | −652 | 2.45×10¹⁵ |
| 300 | 10¹⁹ | −0.134 | −541 | −534 | −544 | −539 | −548 | 8.16×10¹⁵ |
| 300 | 3×10¹⁹ | −0.105 | −446 | −439 | −449 | −444 | −453 | 2.44×10¹⁶ |
| 300 | 10²⁰ | −0.074 | −341 | −334 | −345 | −339 | −348 | 8.06×10¹⁶ |
| 300 | 3×10²⁰ | −0.043 | −242 | −236 | −247 | −241 | −250 | 2.35×10¹⁷ |
| 300 | 10²¹ | −0.006 | −124 | −119 | −132 | −123 | −135 | 6.95×10¹⁷ |
| 600 | 10¹⁷ | −0.529 | −941 | −939 | −961 | −941 | −947 | 4.73×10¹³ |
| 600 | 3×10¹⁷ | −0.472 | −846 | −844 | −866 | −846 | −852 | 1.42×10¹⁴ |
| 600 | 10¹⁸ | −0.410 | −742 | −740 | −762 | −742 | −748 | 4.73×10¹⁴ |
| 600 | 3×10¹⁸ | −0.353 | −648 | −645 | −668 | −648 | −654 | 1.42×10¹⁵ |
| 600 | 10¹⁹ | −0.291 | −544 | −542 | −564 | −544 | −550 | 4.72×10¹⁵ |
| 600 | 3×10¹⁹ | −0.234 | −449 | −447 | −469 | −449 | −455 | 1.41×10¹⁶ |
| 600 | 10²⁰ | −0.171 | −344 | −342 | −364 | −344 | −350 | 4.65×10¹⁶ |
| 600 | 3×10²⁰ | −0.112 | −246 | −244 | −268 | −246 | −253 | 1.35×10¹⁷ |
| 600 | 10²¹ | −0.040 | −131 | −129 | −158 | −131 | −138 | 3.91×10¹⁷ |
| 900 | 10¹⁷ | −0.812 | −950 | −950 | −999 | −951 | −955 | 3.20×10¹³ |
| 900 | 3×10¹⁷ | −0.727 | −855 | −855 | −904 | −856 | −860 | 9.60×10¹³ |
| 900 | 10¹⁸ | −0.633 | −752 | −751 | −800 | −753 | −757 | 3.20×10¹⁴ |
| 900 | 3×10¹⁸ | −0.548 | −657 | −657 | −706 | −658 | −662 | 9.60×10¹⁴ |
| 900 | 10¹⁹ | −0.455 | −553 | −553 | −602 | −554 | −558 | 3.19×10¹⁵ |
| 900 | 3×10¹⁹ | −0.369 | −458 | −458 | −507 | −459 | −463 | 9.55×10¹⁵ |
| 900 | 10²⁰ | −0.275 | −354 | −353 | −404 | −355 | −359 | 3.15×10¹⁶ |
| 900 | 3×10²⁰ | −0.187 | −257 | −256 | −309 | −258 | −261 | 9.12×10¹⁶ |
| 900 | 10²¹ | −0.082 | −144 | −145 | −207 | −146 | −149 | 2.66×10¹⁷ |

With four different tenths of the k-points left out of the fit, the mean S at 300 K and 10¹⁹ electrons per cm³ is −538.7, −538.8, −538.7 and −538.8.

### Limits

The error bar on a Seebeck coefficient from the bands alone is its largest change when a tenth of the k-points is left out of the fit. That covers the sampling alone, and not the functional or the model. Spin–orbit coupling is left out of S4, though heavy elements make up much of a band edge in the run that relaxed the cell, so that side's mass is uncertain. No power factor is given for holes. The holes' conductivity mass is over 3 electron masses, so they would go only about an atomic spacing between collisions, and band transport doesn't describe them. No power factor is given for electrons. The electrons' conductivity mass is over 3 electron masses, so they would go only about an atomic spacing between collisions, and band transport doesn't describe them. The holes are so heavy that they may hop, and the Seebeck coefficient of a band then doesn't apply. The electrons are so heavy that they may hop, and the Seebeck coefficient of a band then doesn't apply. The bands are taken as rigid, and as they are at 0 K. Whether the crystal can be doped so far, or survives these temperatures, isn't decided here.
